# Simulated properties of SrEuCdSe3O9, polymorph F2

The nominal charges in SrEuCdSe3O9 are Sr +2, Eu +2, Cd +2, Se +4 and O -2. A structure search gave the polymorphs and their orderings their names. “The learned potential” is the interatomic potential of that search. Our DFT code, like VASP, is a plane-wave DFT code. r²SCAN+EpsX is a hybrid whose share of exact exchange is set by the crystal's calculated ε∞. These logs supplement a report on the compound, whose other calculations supply the inputs that aren't derived here.

F2-80, an ordering of polymorph F2, as relaxed in r²SCAN+rVV10 with no U, in fractional coordinates:
P1; a 6.450, b 10.354, c 13.834, α 89.7, β 76.8, γ 75.4
Sr 0.372 0.152 0.798
Sr 0.212 0.808 0.972
Sr 0.765 0.200 0.021
Sr 0.931 0.109 0.302
Eu 0.895 0.550 0.862
Eu 0.476 0.500 0.357
Eu 0.619 0.849 0.189
Eu 0.072 0.463 0.140
Cd 0.715 0.811 0.477
Cd 0.098 0.846 0.681
Cd 0.330 0.166 0.514
Cd 0.502 0.478 0.644
Se 0.564 0.783 0.730
Se 0.710 0.910 0.922
Se 0.796 0.099 0.574
Se 0.872 0.260 0.748
Se 0.412 0.453 0.902
Se 0.024 0.574 0.591
Se 0.121 0.751 0.243
Se 0.256 0.872 0.426
Se 0.274 0.102 0.066
Se 0.419 0.208 0.263
Se 0.967 0.401 0.411
Se 0.559 0.560 0.096
O 0.942 0.802 0.852
O 0.086 0.622 0.697
O 0.332 0.411 0.798
O 0.711 0.472 0.483
O 0.523 0.678 0.823
O 0.014 0.724 0.534
O 0.125 0.189 0.675
O 0.300 0.942 0.531
O 0.505 0.709 0.633
O 0.327 0.911 0.764
O 0.770 0.983 0.661
O 0.710 0.060 0.874
O 0.279 0.475 0.535
O 0.946 0.288 0.856
O 0.730 0.030 0.476
O 0.549 0.217 0.614
O 0.026 0.239 0.446
O 0.809 0.421 0.712
O 0.493 0.742 0.398
O 0.649 0.595 0.199
O 0.890 0.376 0.303
O 0.174 0.567 0.961
O 0.120 0.603 0.298
O 0.586 0.697 0.029
O 0.650 0.095 0.199
O 0.796 0.931 0.027
O 0.032 0.723 0.139
O 0.878 0.860 0.307
O 0.255 0.964 0.132
O 0.322 0.981 0.340
O 0.794 0.444 0.036
O 0.503 0.246 0.367
O 0.187 0.066 0.964
O 0.047 0.217 0.130
O 0.391 0.319 0.972
O 0.437 0.347 0.198
Sr has 9 O at 2.55–3.06 Å; Eu has 8 or 9 O at 2.51–2.86 Å; Cd has 6 or 7 O at 2.23–2.66 Å; Se has 3 O at 1.69–1.74 Å.
By those neighbours, the Sr polyhedra share corners and edges with one another and form chains; the Eu polyhedra share corners and edges with one another and form chains; the Cd polyhedra share corners and edges with one another and form sheets; no two Se share an anion. All the bonds between cations and anions together form a three-dimensional network.

A calculation below may use another cell or other axes, or relax the structure again.

## Magnetism of SrEuCdSe3O9, polymorph F2

These runs look for the magnetic ground state. They fix a Hubbard U, try several fillings of the open shells, and go on to compare spin orders where there are any to compare.

Starting structure, polymorph F2 (state F2-1), as r²SCAN+rVV10 relaxed it
atoms  volume (Å³ an atom)
60     14.707

Our DFT code, linear response in r²SCAN+U, polymorph F2, in a first state, with U in = Eu 4.0 eV, cell repeated 1×1×1
Crystal: 60 atoms, lattice volume = 882.429 Å³
Eu (atom 56 and its equivalents): n₀ = 6.9918, χ₀ = -0.0204 eV⁻¹, χ = -0.0174 eV⁻¹, U = 8.394 eV
Eu (atom 57 and its equivalents): n₀ = 6.9916, χ₀ = -0.0221 eV⁻¹, χ = -0.0187 eV⁻¹, U = 8.157 eV
Eu (atom 58 and its equivalents): n₀ = 6.9928, χ₀ = -0.0202 eV⁻¹, χ = -0.0174 eV⁻¹, U = 8.087 eV
Eu (atom 59 and its equivalents): n₀ = 6.9937, χ₀ = -0.0199 eV⁻¹, χ = -0.0171 eV⁻¹, U = 8.164 eV

Mean energy of the shell's filled levels (eV), polymorph F2, and the U at which r²SCAN+U meets HSE06: U in + (HSE06 − at U in) / (at U in + 1 − at U in)
element  measured from                      HSE06  at U in  at U in + 1  U (eV)
Eu       the mean of the filled O p levels  6.218  5.317    4.878        1.95

Our DFT code, linear response in r²SCAN+U, polymorph F2, in the lowest state of an earlier search, with U in = Eu 1.95 eV, cell repeated 1×1×1
Crystal: 60 atoms, lattice volume = 882.429 Å³
Eu (atom 56 and its equivalents): n₀ = 6.9675, χ₀ = -0.0752 eV⁻¹, χ = -0.0452 eV⁻¹, U = 8.841 eV
Eu (atom 57 and its equivalents): n₀ = 6.9626, χ₀ = -0.1023 eV⁻¹, χ = -0.0551 eV⁻¹, U = 8.360 eV
Eu (atom 58 and its equivalents): n₀ = 6.9680, χ₀ = -0.0795 eV⁻¹, χ = -0.0470 eV⁻¹, U = 8.685 eV
Eu (atom 59 and its equivalents): n₀ = 6.9679, χ₀ = -0.0877 eV⁻¹, χ = -0.0501 eV⁻¹, U = 8.563 eV

Our DFT code, linear response in r²SCAN+U, polymorph F2, in the lowest state of an earlier search, with U in = Eu 8.61 eV, cell repeated 1×1×1
Crystal: 60 atoms, lattice volume = 882.429 Å³
Eu (atom 56 and its equivalents): n₀ = 7.0037, χ₀ = -0.0048 eV⁻¹, χ = -0.0047 eV⁻¹, U = 4.038 eV
Eu (atom 57 and its equivalents): n₀ = 7.0040, χ₀ = -0.0049 eV⁻¹, χ = -0.0048 eV⁻¹, U = 3.156 eV
Eu (atom 58 and its equivalents): n₀ = 7.0045, χ₀ = -0.0048 eV⁻¹, χ = -0.0047 eV⁻¹, U = 3.034 eV
Eu (atom 59 and its equivalents): n₀ = 7.0046, χ₀ = -0.0045 eV⁻¹, χ = -0.0044 eV⁻¹, U = 3.230 eV

Mean energy of the shell's filled levels (eV), polymorph F2, and the U at which r²SCAN+U meets HSE06: U in + (HSE06 − at U in) / (at U in + 1 − at U in)
element  measured from                      HSE06  at U in  at U in + 1  U (eV)
Eu       the mean of the filled O p levels  6.218  3.157    2.669        2.32

Our DFT code, linear response in r²SCAN+U, polymorph F2, in the lowest state of the search below, with U in = Eu 2.32 eV, cell repeated 1×1×1
Crystal: 60 atoms, lattice volume = 882.429 Å³
The response gave no U.

Mean energy of the shell's filled levels (eV), polymorph F2, and the U at which r²SCAN+U meets HSE06: U in + (HSE06 − at U in) / (at U in + 1 − at U in)
element  measured from                      HSE06  at U in  at U in + 1  U (eV)
Eu       the mean of the filled O p levels  6.218  5.946    5.591        1.56

U by element, polymorph F2. The U used comes from the state before the last search, as the mean over that element's sites, and the last column is how far it moves when recalculated in that search's lowest state
element  U used (eV)  from              change (eV)
Eu       2.32         matched to HSE06  -0.76

Occupation-matrix control in r²SCAN+U, polymorph F2, Eu with 7 electrons: 1 of 1 starts converged (its two orbital bases give 1 distinct high-spin filling), and the lowest 1 are listed
start                                              above lowest (eV an ion)  gap (eV)  moments (μB)
↑ x3 y3 z3 x(y2-z2) y(z2-x2) z(x2-y2) xyz, ↓ none  0.0000                    0.62      Eu |m| 6.75 to 6.79

Our DFT code, U-ramping in r²SCAN+U, polymorph F2 (some columns)
ramp step   1: up U = 0.0000 eV  F+E_penalty+E_count = -168628.88190930 eV  (n_scf = 44, accepted)
ramp step   2: up U = 0.2500 eV  F+E_penalty+E_count = -168628.80985714 eV  (n_scf = 15, accepted)
ramp step   3: up U = 0.5000 eV  F+E_penalty+E_count = -168628.74316676 eV  (n_scf = 15, accepted)
ramp step   4: up U = 1.0000 eV  F+E_penalty+E_count = -168628.62497611 eV  (n_scf = 15, accepted)
ramp step   5: up U = 1.5000 eV  F+E_penalty+E_count = -168628.52496689 eV  (n_scf = 14, accepted)
ramp step   6: up U = 2.2500 eV  F+E_penalty+E_count = -168628.40249844 eV  (n_scf = 14, accepted)
ramp step   7: up U = 2.3200 eV  F+E_penalty+E_count = -168628.39244368 eV  (n_scf = 10, accepted)

The routes to the ground state at that U, polymorph F2. Each is named for its start, which the run is free to leave. The fillings tried have the nominal charge's count of electrons, or one within an electron of it. Where none of them beat the state that the search began with, an element's lowest filling is that state's
route                          E (eV)         gap (eV)  moments (μB)
lowest of all                  -168628.39244  0.616     Eu +6.75,+6.77,+6.76,+6.79
each element's lowest filling  -168628.39244  0.616     Eu +6.75,+6.77,+6.76,+6.79
Our code's search              -168628.39244  0.616     Eu -6.75,-6.77,-6.76,-6.79
U-ramping                      -168628.39244  0.616     Eu +6.75,+6.77,+6.76,+6.79

The state that goes on, after relaxation of the cell and atoms in r²SCAN+U+D4, polymorph F2
state      atoms  volume (Å³ an atom)  space group  E (eV)         gap (eV)  moments (μB)
filling 1  60     15.024               P1           -168633.79079  0.982     Eu +6.78,+6.80,+6.78,+6.81

The primitive cell to which the supercells and wavevectors below refer, and its spins, polymorph F2
a =   6.6443   0.0153  -0.0150  (Å; length 6.644)
b =   2.9523   9.9869   0.0027  (Å; length 10.414)
c =   3.0824  -0.8003  13.5868  (Å; length 13.955)
element  fractional position   moment (μB)
Eu       0.4639 0.5110 0.3636  +6.78
Eu       0.6214 0.8533 0.1872  +6.80
Eu       0.9498 0.1121 0.2979  +6.78
Eu       0.0647 0.4637 0.1439  +6.81

Collinear spin orders in r²SCAN+U, polymorph F2: the lowest 14 of 33, each against parallel spins in its own supercell (rows of the matrix on the primitive cell)
supercell    spins     above parallel (meV a primitive cell)  gap (eV)
100/010/002  uuuudddd  0.000                                  0.98
100/011/002  uuuudddd  0.469                                  0.99
100/011/002  uududdud  0.529                                  0.99
100/011/002  uduududd  0.618                                  0.99
200/010/001  uuuddddu  0.694                                  0.98
101/010/002  uuuddddu  0.695                                  0.98
110/020/001  uuuddddu  0.769                                  0.98
100/010/001  uudu      0.860                                  0.99
100/010/001  uduu      0.885                                  0.98
200/010/001  udduduud  0.921                                  0.98
110/020/001  uduududd  0.958                                  0.98
110/020/001  uududdud  0.969                                  0.98
100/010/001  uddd      0.985                                  0.99
101/010/002  uududdud  0.986                                  0.98

The order that is called the lowest from here on, polymorph F2
uuuu in 100/010/001

Heisenberg fit, E = −Σ J s·s′ over pairs of unit spins within 11.25 Å, polymorph F2: 33 orders, rms energy 1.040 meV, rms miss of an order that is left out 0.072 meV
pair   distance (Å)  pairs a cell  J (meV)         error (meV)
Eu–Eu  4.23–4.43     5             0.105           0.004
Eu–Eu  4.44–4.58     3             0.084           0.006
Eu–Eu  6.27–6.38     3             0.036           0.005
Eu–Eu  6.48–6.64     5             0.014           0.003
Eu–Eu  6.68–6.76     2             0.007           0.006
Eu–Eu  6.88–7.01     2             0.006           0.006
Eu–Eu  7.64–7.79     3             not determined
Eu–Eu  8.35–8.35     1             not determined
Eu–Eu  8.60–8.60     1             not determined
Eu–Eu  9.02–9.17     2             not determined
Eu–Eu  9.23–9.39     2             not determined
Eu–Eu  9.92–9.92     1             not determined
Eu–Eu  10.14–10.33   3             not determined
Eu–Eu  10.35–10.54   8             not determined
Eu–Eu  10.61–10.70   9             not determined

Our DFT code, HSE06, polymorph F2, the lowest order, run in supercell 100/010/002
Crystal: 120 atoms, lattice volume = 1802.932 Å³
Magnetization: 56.0000 μB (624.0000 up, 568.0000 down)
Absolute magnetization: 56.5583 μB (∫|ρ↑−ρ↓|, with the PAW one-centre terms)
E sigma→0 (E₀):  -336728.598490 eV

Our DFT code, HSE06, polymorph F2, a rival (uuuudddd in 100/010/002), run in supercell 100/010/002
Crystal: 120 atoms, lattice volume = 1802.932 Å³
Magnetization: 14.0000 μB (603.0000 up, 589.0000 down)
Absolute magnetization: 56.5205 μB (∫|ρ↑−ρ↓|, with the PAW one-centre terms)
E sigma→0 (E₀):  -336728.598534 eV

That rival above the lowest order, polymorph F2. It is the closest among the orders that fit one supercell with the lowest, kept their moments before the hybrid and differ from it in the fitted pairs' alignments. The hybrid's difference is rounded to a hundredth of a meV
functional  meV a primitive cell
r²SCAN+U    0.000
HSE06       -0.020
in the hybrid's run of the rival, some moments turned over or changed size, so its difference can't be relied on to rank these two orders

Classical Monte Carlo on the fitted couplings, without anisotropy, polymorph F2. Those that aren't determined keep the damped fit's own values. The order parameter m is the root of the spins' share in their strongest wavevector, and the other columns are the largest cell's. χ is from the net moment's mean square with nothing subtracted, so in a cell with a net moment it grows with the cell
T (K)  m, 512 spins  m, 960 spins  m, 3840 spins  C (k_B a spin)  χ (μB/T a spin)  net moment / saturation  wavevector
0.124  0.770         0.867         0.849          1.13            2.31e+05         0.849                    0 0 0
0.165  0.714         0.764         0.824          1.14            1.64e+05         0.824                    0 0 0
0.219  0.672         0.734         0.654          0.88            4.85e+04         0.514                    0 0 0.167
0.29   0.776         0.646         0.804          1.02            4.15e+03         0.165                    0 0 0.167
0.385  0.702         0.657         0.648          0.99            1.47e+04         0.357                    0 0 0.167
0.511  0.644         0.601         0.647          1.01            4.73e+03         0.238                    0 0 0.167
0.678  0.584         0.526         0.488          1.03            4.64e+03         0.271                    0 0 0.333
0.9    0.545         0.490         0.473          1.46            602              0.108                    0 0 0.167
1.19   0.386         0.310         0.180          1.67            340              0.092                    0 0 0.167
1.58   0.223         0.171         0.098          0.80            49.1             0.042                    0 0 0.167
2      0.188         0.144         0.081          0.37            23.5             0.032                    0 0 0.167
2.6    0.177         0.133         0.072          0.17            11.3             0.025                    0 0.1 0.333

Peaks in that Monte Carlo, polymorph F2
spins  peak of m's variance (K)  maximum of smoothed C (K)  its height (k_B a spin)
512    0.59                      1.11                       1.71
960    0.36                      1.11                       1.62
3840   0.41                      1.11                       1.59
peak of m's variance for 8 sets of couplings drawn from the fit's errors, each cooled through half as many temperatures, 512 spins (K): 0.12, 0.41, 0.41, 0.05, 0.41, 0.41, 0.41, 0.1
their standard deviation (K): 0.17
m at the lowest temperature (0.04 K), from the smallest cell to the largest: 0.892, 0.895, 0.975
the largest cell's strongest wavevector at the 33 temperatures below the peak: 0 0 0 at 25; 0 0 0.167 at 8
its highest m there: 0.975
changes of that wavevector where m > 0.7: 0.19–0.23 K, [0.0, 0.0, 0.0] to [0.0, 0.0, 0.167]

The lowest order after its own relaxation in r²SCAN+U+D4, polymorph F2
state         atoms  volume (Å³ an atom)  space group  E (eV)         gap (eV)  moments (μB)
lowest order  60     15.024               P1           -168633.78981  0.992     Eu -6.78,+6.80,+6.78,+6.81
runs in which some moments turned over or changed size, to under a third, and which so ended in another state than they started in: this one



Our DFT code, the lowest of the runs with spin–orbit coupling, polymorph F2. Fully relativistic potentials give this energy a zero of its own
Magnetization: |M| = 13.9506 μB,  M = (+2.2864, +0.0322, +13.7619) μB
E sigma→0 (E₀):  -168465.687763 eV
--- Hubbard shell moments (per corrected site; Tr N in electrons; μ in μ_B) ---
  shell 0 (Eu): Tr N=6.9839  μ_S=(-1.1344, -0.0159, -6.8282)  μ_L=(-0.0001, +0.0006, +0.0100)  μ=(-1.1345, -0.0153, -6.8182)
  shell 1 (Eu): Tr N=6.9858  μ_S=(+1.1347, +0.0159, +6.8294)  μ_L=(-0.0014, +0.0007, -0.0070)  μ=(+1.1333, +0.0167, +6.8224)
  shell 2 (Eu): Tr N=6.9830  μ_S=(+1.1342, +0.0159, +6.8262)  μ_L=(-0.0018, +0.0000, -0.0056)  μ=(+1.1324, +0.0159, +6.8205)
  shell 3 (Eu): Tr N=6.9888  μ_S=(+1.1354, +0.0159, +6.8337)  μ_L=(-0.0007, +0.0005, -0.0026)  μ=(+1.1346, +0.0164, +6.8311)

Our DFT code, high-frequency dielectric tensor by linear response in HSE06, polymorph F2, and the hybrid's share of exact exchange
  3.182   -0.115    0.058
 -0.115    3.410    0.029
  0.058    0.029    3.417
3 / trace = 3 / 10.009 = 0.3
Our DFT code warned that the k-mesh looks too coarse for this response.

On the structure relaxed in r2SCAN+EpsX+D4, polymorph F2 (60 atoms, P1, 14.781 Å³ an atom). The gaps are between the points of a coarse k-mesh, and so are upper limits
method and order                E (eV)         gap (eV)  net moment (μB)  moments (μB)
r2SCAN+EpsX+D4, lowest order    -168593.11272  3.895     14.0             Eu -6.84,+6.85,+6.84,+6.86
r2SCAN+EpsX+D4, parallel spins  -168593.11292  3.885     28.0             Eu +6.84,+6.85,+6.84,+6.86
HSE06+D4, lowest order          -168375.95409  2.199     14.0             Eu -6.80,+6.82,+6.80,+6.83

The lowest order's own cell after that relaxation, and its moments over 0.3 μB, polymorph F2. Some moments had turned over or changed size by the relaxation before it, so this isn't the order that the runs started in
a =   6.6101   0.0132  -0.0182  (Å; length 6.610)
b =   2.9339   9.9359  -0.0019  (Å; length 10.360)
c =   3.0601  -0.8014  13.5026  (Å; length 13.868)
element  fractional position   moment (μB)
Eu       0.4633 0.5090 0.3626  -6.83
Eu       0.6214 0.8533 0.1873  +6.85
Eu       0.9496 0.1131 0.2987  +6.84
Eu       0.0661 0.4637 0.1434  +6.86

### Limits

An order is the lowest only among the collinear ones that were tried, and on the one state of the open shells that they started from. Any temperature is for classical spins with fitted couplings. For an open f shell that isn't half filled, those leave out the shell's large anisotropy, and the temperature is no prediction.

## Charges and bonding of SrEuCdSe3O9 in polymorph F2

Values are for ordering F2-80 (P1) alone. It stands for 99% of this polymorph's weight at 300 K, which includes any orderings that have no DFT of their own.

Bader's analysis divides space at the surfaces across which the electron density has no gradient, so that each nucleus has a basin. The basins were found in the density of all electrons, rebuilt from the projector-augmented waves, with the weights of Yu and Trinkle in critic2. The smooth valence density was then added up in them, since a grid can't resolve the cusps at the nuclei.

The cell has 60 atoms, and these vectors in Å, which fix the axes x, y and z and all fractional coordinates: a₁ = (6.4497, -0.0017, -0.0017); a₂ = (2.6205, 10.0172, 0.0008); a₃ = (3.1726, -0.7629, 13.4436). The density is that of r²SCAN+rVV10 in VASP at 600 eV, on a 3×2×2 mesh of k-points, and is tabulated on a grid of 96×150×200 points. A Hubbard U − J of 5.8 eV on the f shell of Eu is added, as calculated in VASP for this composition, chosen within the range tried to match HSE06's gap, and the structure is kept as it was relaxed, without a U and with the relaxation's own spins. The spins are parallel, as in the relaxation, which need not be the lowest order.

```
       N       E                     dE             d eps       ncg     rms          rms(c)
DAV:   1     0.685692902746E+04    0.68569E+04   -0.21341E+05  9728   0.188E+03
DAV:   2     0.538643146728E+03   -0.63183E+04   -0.57301E+04 13280   0.833E+02
DAV:   3    -0.810627899236E+03   -0.13493E+04   -0.12738E+04 15160   0.332E+02
DAV:   4    -0.952277884566E+03   -0.14165E+03   -0.13781E+03 15824   0.115E+02
DAV:   5    -0.962990345885E+03   -0.10712E+02   -0.10548E+02 16600   0.321E+01
DAV:   6    -0.963817797898E+03   -0.82745E+00   -0.82066E+00 16712   0.899E+00    0.840E+01
DAV:   7    -0.803242646331E+03    0.16058E+03   -0.49135E+01 14336   0.281E+01    0.554E+01
DAV:   8    -0.791012749054E+03    0.12230E+02   -0.11626E+02 15408   0.339E+01    0.462E+01
DAV:   9    -0.793211400218E+03   -0.21987E+01   -0.15700E+01 16128   0.114E+01    0.402E+01
DAV:  10    -0.792869341393E+03    0.34206E+00   -0.19492E+00 16096   0.663E+00    0.358E+01
DAV:  11    -0.793330336103E+03   -0.46099E+00   -0.69687E+00 15088   0.144E+01    0.314E+01
DAV:  12    -0.792891519930E+03    0.43882E+00   -0.22522E+00 14640   0.676E+00    0.108E+01
DAV:  13    -0.792837016368E+03    0.54504E-01   -0.58694E-01 17960   0.240E+00    0.654E+00
DAV:  14    -0.792811547378E+03    0.25469E-01   -0.33012E-01 17312   0.198E+00    0.372E+00
DAV:  15    -0.792817428312E+03   -0.58809E-02   -0.12221E-01 18024   0.109E+00    0.233E+00
DAV:  16    -0.792817252753E+03    0.17556E-03   -0.58717E-02 19008   0.752E-01    0.205E+00
DAV:  17    -0.792817053479E+03    0.19927E-03   -0.38673E-02 19024   0.586E-01    0.122E+00
DAV:  18    -0.792817017465E+03    0.36014E-04   -0.21470E-02 18640   0.392E-01    0.608E-01
DAV:  19    -0.792816504043E+03    0.51342E-03   -0.11767E-02 18304   0.334E-01    0.210E-01
DAV:  20    -0.792816483424E+03    0.20620E-04   -0.84206E-03 18144   0.262E-01    0.190E-01
DAV:  21    -0.792816419364E+03    0.64060E-04   -0.48600E-03 17160   0.229E-01    0.846E-02
DAV:  22    -0.792816741574E+03   -0.32221E-03   -0.40858E-03 17312   0.150E-01    0.153E-01
DAV:  23    -0.792816937469E+03   -0.19590E-03   -0.20017E-03 17904   0.860E-02    0.132E-01
DAV:  24    -0.792817041512E+03   -0.10404E-03   -0.11783E-03 13952   0.648E-02    0.111E-01
DAV:  25    -0.792817094040E+03   -0.52528E-04   -0.70406E-04 10816   0.533E-02    0.765E-02
DAV:  26    -0.792817137568E+03   -0.43527E-04   -0.46009E-04  9576   0.378E-02    0.472E-02
DAV:  27    -0.792817164479E+03   -0.26911E-04   -0.28285E-04  8520   0.340E-02    0.261E-02
DAV:  28    -0.792817182464E+03   -0.17985E-04   -0.18546E-04  7336   0.261E-02    0.194E-02
DAV:  29    -0.792817193939E+03   -0.11475E-04   -0.11975E-04  6992   0.229E-02
   1 F= -.79281719E+03 E0= -.79281719E+03  d E =-.159575E-15  mag=    28.0000
```

This is critic2's table, with the atoms in order of atomic number. Volumes are in bohr³, each of 0.14818 Å³. The last column has the valence electrons in each basin, and the columns cp, ncp and mult, which label the sites, aren't used. Nor are Pop and Lap, the sums of the whole density and its Laplacian, which the cusps spoil.

```
* Integrated atomic properties
# Integrable properties 1 to 4
# Id   cp   ncp   Name  Z   mult     Volume            Pop             Lap          electrons
  1    1    1      O    8   --   9.44159674E+01  9.12504274E+00 -5.77251658E-01  7.15740977E+00
  2    2    2      O    8   --   8.76485758E+01  9.11887558E+00  8.06669667E-01  7.13414906E+00
  3    3    3      O    8   --   9.43135146E+01  9.12535306E+00  1.33985949E-01  7.15634563E+00
  4    4    4      O    8   --   9.75119195E+01  9.12874200E+00  5.95823270E-01  7.13585452E+00
  5    5    5      O    8   --   9.49851141E+01  9.20401947E+00 -2.64729073E-01  7.18018355E+00
  6    6    6      O    8   --   9.27295156E+01  9.12614463E+00 -7.40435912E-03  7.13379399E+00
  7    7    7      O    8   --   1.00482092E+02  9.19461737E+00 -8.98880257E-01  7.15114370E+00
  8    8    8      O    8   --   9.11469903E+01  9.14315601E+00  2.73927329E+00  7.11438674E+00
  9    9    9      O    8   --   9.24752723E+01  9.08389386E+00  1.93874335E+00  7.11975424E+00
  10   10   10     O    8   --   1.02881427E+02  9.13813730E+00  8.96008877E-02  7.14717529E+00
  11   11   11     O    8   --   9.58233177E+01  9.14631155E+00 -5.05679738E-01  7.13726125E+00
  12   12   12     O    8   --   1.01149003E+02  9.28303697E+00 -1.08569887E-01  7.18083982E+00
  13   13   13     O    8   --   9.67025404E+01  9.21299818E+00  8.75364423E-01  7.13037313E+00
  14   14   14     O    8   --   9.68006542E+01  9.27152633E+00  7.99638400E-02  7.18502491E+00
  15   15   15     O    8   --   9.04758283E+01  9.14733273E+00 -9.79001194E-01  7.14932143E+00
  16   16   16     O    8   --   9.51582309E+01  9.11833485E+00  9.78428979E-01  7.13578795E+00
  17   17   17     O    8   --   9.36045610E+01  9.15006837E+00  2.35543185E-01  7.15565527E+00
  18   18   18     O    8   --   9.32169747E+01  9.13986999E+00  3.98906791E-01  7.14678967E+00
  19   19   19     O    8   --   9.84423419E+01  9.09056653E+00 -7.02959912E-01  7.12760007E+00
  20   20   20     O    8   --   9.30732500E+01  9.15791926E+00  2.43293412E-01  7.17507510E+00
  21   21   21     O    8   --   9.38101316E+01  9.14564952E+00 -2.93264326E-01  7.18092627E+00
  22   22   22     O    8   --   9.36406778E+01  9.23735774E+00 -1.05820068E+00  7.17805679E+00
  23   23   23     O    8   --   1.01620997E+02  9.11767423E+00  1.90227245E-01  7.16011472E+00
  24   24   24     O    8   --   9.77951292E+01  9.16946132E+00 -3.83216452E-01  7.18089203E+00
  25   25   25     O    8   --   9.53138731E+01  9.17284267E+00  3.81838366E-02  7.18282260E+00
  26   26   26     O    8   --   9.42612487E+01  9.15842110E+00  2.58255936E-01  7.19252195E+00
  27   27   27     O    8   --   9.29371224E+01  9.18068249E+00 -1.60314690E-01  7.17593417E+00
  28   28   28     O    8   --   9.39804833E+01  9.14609713E+00  6.34604139E-01  7.15625898E+00
  29   29   29     O    8   --   1.00400813E+02  9.15855719E+00  3.50272655E-02  7.19876778E+00
  30   30   30     O    8   --   9.43687544E+01  9.26852777E+00 -3.45531539E-01  7.17497288E+00
  31   31   31     O    8   --   9.34850444E+01  9.17994680E+00 -6.79207858E-01  7.16998977E+00
  32   32   32     O    8   --   9.38156205E+01  9.15772478E+00  1.84850767E+00  7.16323414E+00
  33   33   33     O    8   --   9.92061243E+01  9.28845496E+00  2.13359279E-01  7.20332334E+00
  34   34   34     O    8   --   9.49740231E+01  9.17002201E+00  1.02690619E+00  7.18323856E+00
  35   35   35     O    8   --   1.01221491E+02  9.17148344E+00  6.68681234E-02  7.18800099E+00
  36   36   36     O    8   --   9.93511737E+01  9.20129063E+00 -2.34992270E-01  7.18825068E+00
  37   37   37     Se   34  --   8.97448500E+01  3.09443646E+01  8.85394241E-01  4.06606946E+00
  38   38   38     Se   34  --   9.13556007E+01  3.05239076E+01 -1.34877817E-01  4.08809788E+00
  39   39   39     Se   34  --   8.76097831E+01  3.24070177E+01  1.00633286E+00  4.04175869E+00
  40   40   40     Se   34  --   9.28274553E+01  3.09730431E+01  4.76134627E-03  4.06558216E+00
  41   41   41     Se   34  --   8.88376561E+01  3.07547239E+01 -8.74969234E-02  4.09208973E+00
  42   42   42     Se   34  --   8.92583381E+01  3.21480311E+01 -2.28549786E-01  4.03732107E+00
  43   43   43     Se   34  --   9.14220196E+01  3.05512691E+01  2.58674533E-01  4.12634285E+00
  44   44   44     Se   34  --   8.87933619E+01  3.09246220E+01 -1.04350636E-02  4.07706534E+00
  45   45   45     Se   34  --   8.88188319E+01  3.07493131E+01  7.82789017E-02  4.08094402E+00
  46   46   46     Se   34  --   8.77457119E+01  3.08430504E+01 -4.91916603E-02  4.07822134E+00
  47   47   47     Se   34  --   9.27589725E+01  3.44886930E+01 -6.86564701E-02  4.06920640E+00
  48   48   48     Se   34  --   9.01533615E+01  3.29571019E+01  1.08430555E+00  4.12317649E+00
  49   49   49     Sr   38  --   1.12800510E+02  3.47636890E+01 -2.22954640E-01  8.32133139E+00
  50   50   50     Sr   38  --   1.11432283E+02  3.47290763E+01 -1.28496692E-02  8.32880243E+00
  51   51   51     Sr   38  --   1.11245910E+02  3.49779143E+01 -3.14005523E-02  8.32688245E+00
  52   52   52     Sr   38  --   1.11900460E+02  3.47459926E+01 -4.53268446E-01  8.32840814E+00
  53   53   53     Cd   48  --   1.07777880E+02  4.48066052E+01  7.44870976E-01  1.06395179E+01
  54   54   54     Cd   48  --   1.03886271E+02  4.53909310E+01 -1.36962922E+00  1.06212040E+01
  55   55   55     Cd   48  --   1.03044492E+02  4.52510366E+01 -3.01184151E+00  1.06081650E+01
  56   56   56     Cd   48  --   1.01144301E+02  4.65533592E+01 -5.10539763E+00  1.05981863E+01
  57   57   57     Eu   63  --   1.18581694E+02  5.80529567E+01  1.03173964E+00  1.53633235E+01
  58   58   58     Eu   63  --   1.19963524E+02  5.95301167E+01 -6.24799508E-01  1.53622747E+01
  59   59   59     Eu   63  --   1.18713183E+02  5.78582675E+01 -1.66282176E-01  1.53638879E+01
  60   60   60     Eu   63  --   1.19167857E+02  6.06494709E+01  2.54940184E-01  1.53609091E+01
------------------------------------------------------------------------------------------------
  Sum                            5.86220410E+03  1.26560469E+03  2.61668465E-12  4.43999999E+02
```

critic2 took 10.6 s, reading the grids included, with 16 threads (AMD EPYC).

The basins hold 444.000 of the cell's 444 valence electrons, and fill 868.69 of its 868.69 Å³. An atom's charge is the valence count that the calculation gives it, less the electrons N in its basin. Its radius is that of a sphere of the basin's volume.

The moments are sums of VASP's spin density in soft-edged spheres round the atoms, as large as can be without overlapping (radii Eu 1.14 Å). They miss the spin between the spheres, so they can lie below VASP's projected moments.

| Site | Atoms | Fractional position | Valence | N | Charge (e) | Volume (Å³) | Radius (Å) | Moment in a sphere (μB) |
| --- | --- | --- | --- | --- | --- | --- | --- | --- |
| Sr1 | 1 | 0.372 0.152 0.798 | 10 | 8.321 | +1.679 | 16.72 | 1.59 | 0.00 |
| Sr2 | 1 | 0.212 0.808 0.972 | 10 | 8.329 | +1.671 | 16.51 | 1.58 | 0.00 |
| Sr3 | 1 | 0.765 0.200 0.021 | 10 | 8.327 | +1.673 | 16.48 | 1.58 | 0.00 |
| Sr4 | 1 | 0.931 0.109 0.302 | 10 | 8.328 | +1.672 | 16.58 | 1.58 | 0.00 |
| Eu1 | 1 | 0.895 0.550 0.862 | 17 | 15.363 | +1.637 | 17.57 | 1.61 | +6.82 |
| Eu2 | 1 | 0.476 0.500 0.357 | 17 | 15.362 | +1.638 | 17.78 | 1.62 | +6.82 |
| Eu3 | 1 | 0.619 0.849 0.189 | 17 | 15.364 | +1.636 | 17.59 | 1.61 | +6.82 |
| Eu4 | 1 | 0.072 0.463 0.140 | 17 | 15.361 | +1.639 | 17.66 | 1.62 | +6.83 |
| Cd1 | 1 | 0.715 0.811 0.477 | 12 | 10.639 | +1.361 | 15.97 | 1.56 | 0.00 |
| Cd2 | 1 | 0.098 0.846 0.681 | 12 | 10.621 | +1.379 | 15.39 | 1.54 | 0.00 |
| Cd3 | 1 | 0.330 0.166 0.514 | 12 | 10.608 | +1.392 | 15.27 | 1.54 | 0.00 |
| Cd4 | 1 | 0.502 0.478 0.644 | 12 | 10.598 | +1.402 | 14.99 | 1.53 | 0.00 |
| Se1 | 1 | 0.564 0.783 0.730 | 6 | 4.066 | +1.934 | 13.30 | 1.47 | 0.00 |
| Se2 | 1 | 0.710 0.910 0.922 | 6 | 4.088 | +1.912 | 13.54 | 1.48 | 0.00 |
| Se3 | 1 | 0.796 0.099 0.574 | 6 | 4.042 | +1.958 | 12.98 | 1.46 | 0.00 |
| Se4 | 1 | 0.872 0.260 0.748 | 6 | 4.066 | +1.934 | 13.76 | 1.49 | 0.00 |
| Se5 | 1 | 0.412 0.453 0.902 | 6 | 4.092 | +1.908 | 13.16 | 1.46 | 0.00 |
| Se6 | 1 | 0.024 0.574 0.591 | 6 | 4.037 | +1.963 | 13.23 | 1.47 | 0.00 |
| Se7 | 1 | 0.121 0.751 0.243 | 6 | 4.126 | +1.874 | 13.55 | 1.48 | 0.00 |
| Se8 | 1 | 0.256 0.872 0.426 | 6 | 4.077 | +1.923 | 13.16 | 1.46 | 0.00 |
| Se9 | 1 | 0.274 0.102 0.066 | 6 | 4.081 | +1.919 | 13.16 | 1.46 | 0.00 |
| Se10 | 1 | 0.419 0.208 0.263 | 6 | 4.078 | +1.922 | 13.00 | 1.46 | 0.00 |
| Se11 | 1 | 0.967 0.401 0.411 | 6 | 4.069 | +1.931 | 13.75 | 1.49 | 0.00 |
| Se12 | 1 | 0.559 0.560 0.096 | 6 | 4.123 | +1.877 | 13.36 | 1.47 | 0.00 |
| O1 | 1 | 0.943 0.802 0.852 | 6 | 7.157 | -1.157 | 13.99 | 1.49 | -0.01 |
| O2 | 1 | 0.086 0.622 0.697 | 6 | 7.134 | -1.134 | 12.99 | 1.46 | -0.01 |
| O3 | 1 | 0.332 0.411 0.798 | 6 | 7.156 | -1.156 | 13.98 | 1.49 | 0.00 |
| O4 | 1 | 0.711 0.472 0.483 | 6 | 7.136 | -1.136 | 14.45 | 1.51 | -0.01 |
| O5 | 1 | 0.523 0.678 0.823 | 6 | 7.180 | -1.180 | 14.08 | 1.50 | -0.01 |
| O6 | 1 | 0.014 0.724 0.534 | 6 | 7.134 | -1.134 | 13.74 | 1.49 | 0.00 |
| O7 | 1 | 0.125 0.189 0.675 | 6 | 7.151 | -1.151 | 14.89 | 1.53 | 0.00 |
| O8 | 1 | 0.300 0.942 0.531 | 6 | 7.114 | -1.114 | 13.51 | 1.48 | 0.00 |
| O9 | 1 | 0.505 0.709 0.633 | 6 | 7.120 | -1.120 | 13.70 | 1.48 | 0.00 |
| O10 | 1 | 0.327 0.911 0.764 | 6 | 7.147 | -1.147 | 15.25 | 1.54 | 0.00 |
| O11 | 1 | 0.770 0.983 0.661 | 6 | 7.137 | -1.137 | 14.20 | 1.50 | 0.00 |
| O12 | 1 | 0.710 0.060 0.874 | 6 | 7.181 | -1.181 | 14.99 | 1.53 | 0.00 |
| O13 | 1 | 0.279 0.475 0.535 | 6 | 7.130 | -1.130 | 14.33 | 1.51 | -0.01 |
| O14 | 1 | 0.946 0.288 0.856 | 6 | 7.185 | -1.185 | 14.34 | 1.51 | -0.01 |
| O15 | 1 | 0.730 0.030 0.476 | 6 | 7.149 | -1.149 | 13.41 | 1.47 | 0.00 |
| O16 | 1 | 0.549 0.217 0.614 | 6 | 7.136 | -1.136 | 14.10 | 1.50 | 0.00 |
| O17 | 1 | 0.026 0.239 0.446 | 6 | 7.156 | -1.156 | 13.87 | 1.49 | 0.00 |
| O18 | 1 | 0.809 0.421 0.712 | 6 | 7.147 | -1.147 | 13.81 | 1.49 | 0.00 |
| O19 | 1 | 0.493 0.742 0.398 | 6 | 7.128 | -1.128 | 14.59 | 1.52 | -0.01 |
| O20 | 1 | 0.649 0.595 0.199 | 6 | 7.175 | -1.175 | 13.79 | 1.49 | -0.02 |
| O21 | 1 | 0.890 0.376 0.303 | 6 | 7.181 | -1.181 | 13.90 | 1.49 | -0.01 |
| O22 | 1 | 0.174 0.567 0.961 | 6 | 7.178 | -1.178 | 13.88 | 1.49 | -0.01 |
| O23 | 1 | 0.120 0.603 0.298 | 6 | 7.160 | -1.160 | 15.06 | 1.53 | -0.01 |
| O24 | 1 | 0.586 0.697 0.029 | 6 | 7.181 | -1.181 | 14.49 | 1.51 | -0.01 |
| O25 | 1 | 0.650 0.095 0.199 | 6 | 7.183 | -1.183 | 14.12 | 1.50 | -0.01 |
| O26 | 1 | 0.796 0.931 0.027 | 6 | 7.192 | -1.192 | 13.97 | 1.49 | -0.01 |
| O27 | 1 | 0.032 0.723 0.139 | 6 | 7.176 | -1.176 | 13.77 | 1.49 | -0.01 |
| O28 | 1 | 0.878 0.860 0.307 | 6 | 7.156 | -1.156 | 13.93 | 1.49 | -0.01 |
| O29 | 1 | 0.255 0.964 0.132 | 6 | 7.199 | -1.199 | 14.88 | 1.53 | -0.01 |
| O30 | 1 | 0.322 0.982 0.340 | 6 | 7.175 | -1.175 | 13.98 | 1.49 | -0.01 |
| O31 | 1 | 0.794 0.444 0.036 | 6 | 7.170 | -1.170 | 13.85 | 1.49 | -0.01 |
| O32 | 1 | 0.503 0.246 0.367 | 6 | 7.163 | -1.163 | 13.90 | 1.49 | -0.01 |
| O33 | 1 | 0.187 0.066 0.964 | 6 | 7.203 | -1.203 | 14.70 | 1.52 | 0.00 |
| O34 | 1 | 0.047 0.217 0.130 | 6 | 7.183 | -1.183 | 14.07 | 1.50 | -0.01 |
| O35 | 1 | 0.391 0.319 0.972 | 6 | 7.188 | -1.188 | 15.00 | 1.53 | 0.00 |
| O36 | 1 | 0.437 0.347 0.198 | 6 | 7.188 | -1.188 | 14.72 | 1.52 | -0.01 |

For an error bar the charges were found again in r²SCAN+U with lighter settings: 500 eV, a 2×1×1 mesh, a grid of 80×128×180 points and no rVV10.

```
* Integrated atomic properties
# Integrable properties 1 to 4
# Id   cp   ncp   Name  Z   mult     Volume            Pop             Lap          electrons
  1    1    1      O    8   --   9.44161866E+01  9.08698736E+00  3.74742032E+00  7.15694627E+00
  2    2    2      O    8   --   8.78205076E+01  9.08695812E+00 -1.71328479E+00  7.13632530E+00
  3    3    3      O    8   --   9.44147277E+01  9.08200959E+00 -1.11414964E+00  7.15793757E+00
  4    4    4      O    8   --   9.75030134E+01  9.13871493E+00  2.80336471E+00  7.13541557E+00
  5    5    5      O    8   --   9.51138810E+01  9.25428209E+00 -9.19494823E-01  7.18094874E+00
  6    6    6      O    8   --   9.28539038E+01  9.17916858E+00 -1.12972859E+00  7.13458406E+00
  7    7    7      O    8   --   1.00445551E+02  9.15667099E+00 -4.04490359E-01  7.15057089E+00
  8    8    8      O    8   --   9.12789725E+01  9.07181631E+00 -2.20881970E+00  7.11619693E+00
  9    9    9      O    8   --   9.25834567E+01  9.10657391E+00 -3.58772775E-01  7.12096234E+00
  10   10   10     O    8   --   1.02831253E+02  9.09843042E+00 -4.71162794E-01  7.14588253E+00
  11   11   11     O    8   --   9.58926278E+01  9.13122430E+00  2.80734059E-01  7.13806555E+00
  12   12   12     O    8   --   1.01182345E+02  9.16179966E+00 -6.53843379E-01  7.17978796E+00
  13   13   13     O    8   --   9.66201561E+01  9.09872137E+00 -6.76824626E-01  7.12928810E+00
  14   14   14     O    8   --   9.69283354E+01  9.20345931E+00 -1.25925545E+00  7.18645833E+00
  15   15   15     O    8   --   9.05997820E+01  9.13859265E+00  7.59217526E-01  7.15114639E+00
  16   16   16     O    8   --   9.50448188E+01  9.13162247E+00 -2.04740131E+00  7.13405061E+00
  17   17   17     O    8   --   9.35442433E+01  9.12605305E+00 -1.18143998E-01  7.15469531E+00
  18   18   18     O    8   --   9.31592996E+01  9.20487643E+00 -1.66724537E+00  7.14603340E+00
  19   19   19     O    8   --   9.83935978E+01  9.09482699E+00  8.88775914E-01  7.12632773E+00
  20   20   20     O    8   --   9.32056468E+01  9.25885385E+00 -1.52121134E+00  7.17704025E+00
  21   21   21     O    8   --   9.39690595E+01  9.18721770E+00 -1.49314073E+00  7.18274441E+00
  22   22   22     O    8   --   9.35224267E+01  9.18121739E+00 -2.81985023E-01  7.17688114E+00
  23   23   23     O    8   --   1.01573046E+02  9.11627660E+00 -1.04532584E-02  7.15887853E+00
  24   24   24     O    8   --   9.78075833E+01  9.27364983E+00  1.00782654E-01  7.17986094E+00
  25   25   25     O    8   --   9.52467725E+01  9.34118142E+00 -9.28537376E-01  7.18178957E+00
  26   26   26     O    8   --   9.44299092E+01  9.24116234E+00  7.77208032E-01  7.19448149E+00
  27   27   27     O    8   --   9.30763889E+01  9.13093929E+00 -1.06333957E+00  7.17759872E+00
  28   28   28     O    8   --   9.39320634E+01  9.16165282E+00 -1.18676469E+00  7.15578176E+00
  29   29   29     O    8   --   1.00400527E+02  9.14853694E+00 -1.63323634E+00  7.19818276E+00
  30   30   30     O    8   --   9.45022595E+01  9.16892405E+00  8.55042947E-01  7.17575246E+00
  31   31   31     O    8   --   9.34633420E+01  9.12421368E+00  1.07099390E+00  7.16910372E+00
  32   32   32     O    8   --   9.39437046E+01  9.13829280E+00 -3.34887416E+00  7.16498331E+00
  33   33   33     O    8   --   9.93042997E+01  9.15419944E+00 -1.98185931E+00  7.20434115E+00
  34   34   34     O    8   --   9.49188767E+01  9.15914563E+00 -2.94061788E+00  7.18216217E+00
  35   35   35     O    8   --   1.01188384E+02  9.28853283E+00  4.64933685E-01  7.18726241E+00
  36   36   36     O    8   --   9.93087008E+01  9.14454867E+00 -2.15563278E+00  7.18732636E+00
  37   37   37     Se   34  --   8.95808145E+01  3.05151569E+01 -1.67508160E+00  4.06637818E+00
  38   38   38     Se   34  --   9.11806387E+01  3.07524917E+01 -4.54726811E-02  4.08868772E+00
  39   39   39     Se   34  --   8.74982778E+01  3.04116959E+01  3.27847225E-02  4.04250498E+00
  40   40   40     Se   34  --   9.26757468E+01  3.07924444E+01  4.24222435E-01  4.06644793E+00
  41   41   41     Se   34  --   8.86589939E+01  3.31694965E+01 -4.07784769E-01  4.09230850E+00
  42   42   42     Se   34  --   8.90613566E+01  3.05805798E+01 -1.52940708E-01  4.03761553E+00
  43   43   43     Se   34  --   9.11899498E+01  3.12407080E+01 -1.79933578E-01  4.12595637E+00
  44   44   44     Se   34  --   8.86379987E+01  3.04373954E+01  9.36151957E-01  4.07766487E+00
  45   45   45     Se   34  --   8.86636727E+01  4.30271676E+01  4.41816951E+00  4.08136213E+00
  46   46   46     Se   34  --   8.76228336E+01  3.04233818E+01 -3.09928891E-01  4.07894800E+00
  47   47   47     Se   34  --   9.26223719E+01  3.04996023E+01 -6.06556318E-01  4.07030913E+00
  48   48   48     Se   34  --   8.99312739E+01  3.06634963E+01  1.25806533E+00  4.12253832E+00
  49   49   49     Sr   38  --   1.12870822E+02  3.46414970E+01  2.24465252E-01  8.32106316E+00
  50   50   50     Sr   38  --   1.11444843E+02  3.49186188E+01  1.27949003E-01  8.32800699E+00
  51   51   51     Sr   38  --   1.11294163E+02  3.51194773E+01 -4.82662252E+00  8.32631400E+00
  52   52   52     Sr   38  --   1.11938572E+02  3.47354022E+01  2.69301574E+00  8.32794138E+00
  53   53   53     Cd   48  --   1.07693774E+02  4.78599319E+01 -1.35324462E+00  1.06369591E+01
  54   54   54     Cd   48  --   1.03786829E+02  4.47360935E+01  3.95767336E+00  1.06189989E+01
  55   55   55     Cd   48  --   1.03070177E+02  4.43550993E+01  1.35922183E+00  1.06065476E+01
  56   56   56     Cd   48  --   1.01261576E+02  5.00962942E+01  7.04870039E+00  1.05976116E+01
  57   57   57     Eu   63  --   1.18763327E+02  5.80771332E+01  7.13061450E-01  1.53635428E+01
  58   58   58     Eu   63  --   1.20117475E+02  6.42600603E+01  4.36175912E-01  1.53619033E+01
  59   59   59     Eu   63  --   1.18860742E+02  5.82967518E+01  3.14498208E+00  1.53633750E+01
  60   60   60     Eu   63  --   1.19358225E+02  6.16741051E+01  4.32272303E+00  1.53612211E+01
------------------------------------------------------------------------------------------------
  Sum                            5.86220410E+03  1.28105542E+03  1.33075773E-11  4.44000001E+02
```

critic2 took 7.5 s, reading the grids included, with 16 threads (AMD EPYC).

Then they were found with those settings in the hybrid HSE06, with no U.

```
       N       E                     dE             d eps       ncg     rms          rms(c)
DAV:   1    -0.521245906051E+03   -0.52125E+03   -0.93410E+00  2296   0.114E+01    0.806E+00
DAV:   2    -0.521412024042E+03   -0.16612E+00   -0.11356E+00  3456   0.415E+00    0.984E+00
DAV:   3    -0.521416821551E+03   -0.47975E-02   -0.11492E-01  3568   0.973E-01    0.850E+00
DAV:   4    -0.521412216356E+03    0.46052E-02   -0.21901E-02  2800   0.396E-01    0.689E+00
DAV:   5    -0.521408957219E+03    0.32591E-02   -0.83493E-03  1984   0.260E-01    0.528E+00
DAV:   6    -0.521407155303E+03    0.18019E-02   -0.42660E-03  1640   0.214E-01    0.400E+00
DAV:   7    -0.521406263283E+03    0.89202E-03   -0.29922E-03  1480   0.234E-01    0.303E+00
DAV:   8    -0.521405841726E+03    0.42156E-03   -0.22278E-03  1392   0.205E-01    0.230E+00
DAV:   9    -0.521405684366E+03    0.15736E-03   -0.17056E-03  1384   0.207E-01    0.174E+00
DAV:  10    -0.521405649738E+03    0.34629E-04   -0.13523E-03  1344   0.178E-01    0.132E+00
DAV:  11    -0.521405668368E+03   -0.18631E-04   -0.98354E-04  1280   0.170E-01    0.101E+00
DAV:  12    -0.521405699867E+03   -0.31499E-04   -0.69090E-04  1224   0.143E-01    0.766E-01
DAV:  13    -0.521405737793E+03   -0.37925E-04   -0.52942E-04  1224   0.134E-01    0.585E-01
DAV:  14    -0.521405774018E+03   -0.36226E-04   -0.41684E-04  1200   0.112E-01
   1 F= -.52140577E+03 E0= -.52140577E+03  d E =-.245627E-13  mag=    28.0000
```

```
* Integrated atomic properties
# Integrable properties 1 to 4
# Id   cp   ncp   Name  Z   mult     Volume            Pop             Lap          electrons
  1    1    1      O    8   --   9.47261256E+01  9.10352978E+00  3.80799864E+00  7.17314621E+00
  2    2    2      O    8   --   8.82260770E+01  9.10518361E+00 -1.65197024E+00  7.15414101E+00
  3    3    3      O    8   --   9.47805649E+01  9.09878430E+00 -1.09094837E+00  7.17428834E+00
  4    4    4      O    8   --   9.79752641E+01  9.15820180E+00  2.51541733E+00  7.15445191E+00
  5    5    5      O    8   --   9.55165352E+01  9.27371655E+00 -8.04779717E-01  7.20003710E+00
  6    6    6      O    8   --   9.33949459E+01  9.20015757E+00 -1.06656853E+00  7.15515355E+00
  7    7    7      O    8   --   1.00961657E+02  9.17450678E+00 -3.65546018E-01  7.16787805E+00
  8    8    8      O    8   --   9.19579613E+01  9.09230427E+00 -2.26545975E+00  7.13625890E+00
  9    9    9      O    8   --   9.32512431E+01  9.12731971E+00 -6.06762246E-01  7.14123200E+00
  10   10   10     O    8   --   1.03263098E+02  9.11354559E+00 -4.48815015E-01  7.16065571E+00
  11   11   11     O    8   --   9.64513556E+01  9.15114057E+00  3.10582253E-01  7.15748963E+00
  12   12   12     O    8   --   1.01620677E+02  9.17906765E+00 -5.88192512E-01  7.19678261E+00
  13   13   13     O    8   --   9.71256698E+01  9.11802578E+00 -5.18543651E-01  7.14816466E+00
  14   14   14     O    8   --   9.71496104E+01  9.21799346E+00 -1.28468032E+00  7.20064175E+00
  15   15   15     O    8   --   9.10691369E+01  9.15610132E+00  8.43631628E-01  7.16821359E+00
  16   16   16     O    8   --   9.55334657E+01  9.14924645E+00 -2.00263376E+00  7.15120269E+00
  17   17   17     O    8   --   9.40560283E+01  9.14622376E+00 -1.29239689E-01  7.17438081E+00
  18   18   18     O    8   --   9.36363613E+01  9.22575667E+00 -1.59311881E+00  7.16638260E+00
  19   19   19     O    8   --   9.87119575E+01  9.11195439E+00  1.10756130E+00  7.14312403E+00
  20   20   20     O    8   --   9.33680127E+01  9.27684839E+00 -1.51236789E+00  7.19488518E+00
  21   21   21     O    8   --   9.41434072E+01  9.20358107E+00 -1.50139144E+00  7.19880317E+00
  22   22   22     O    8   --   9.36968683E+01  9.19728654E+00 -2.81769505E-01  7.19269141E+00
  23   23   23     O    8   --   1.01980779E+02  9.13694721E+00 -1.28071890E-02  7.17929406E+00
  24   24   24     O    8   --   9.80801546E+01  9.29206226E+00  8.57654234E-02  7.19813862E+00
  25   25   25     O    8   --   9.54674445E+01  9.35620573E+00 -1.23183992E+00  7.19667295E+00
  26   26   26     O    8   --   9.46215780E+01  9.25623548E+00  7.68082873E-01  7.20940541E+00
  27   27   27     O    8   --   9.32526938E+01  9.14736959E+00 -1.04132956E+00  7.19389716E+00
  28   28   28     O    8   --   9.42512138E+01  9.17895281E+00 -1.13106064E+00  7.17286442E+00
  29   29   29     O    8   --   1.00689651E+02  9.16503306E+00 -1.63158323E+00  7.21447850E+00
  30   30   30     O    8   --   9.49278464E+01  9.18915915E+00  9.39715499E-01  7.19566531E+00
  31   31   31     O    8   --   9.36553114E+01  9.14050298E+00  1.06048338E+00  7.18524366E+00
  32   32   32     O    8   --   9.42932862E+01  9.15466440E+00 -3.29465593E+00  7.18099355E+00
  33   33   33     O    8   --   9.95466493E+01  9.16751622E+00 -1.99154549E+00  7.21749597E+00
  34   34   34     O    8   --   9.51369367E+01  9.17406998E+00 -2.95177374E+00  7.19690752E+00
  35   35   35     O    8   --   1.01508590E+02  9.30609514E+00  3.58535856E-01  7.20456806E+00
  36   36   36     O    8   --   9.95827469E+01  9.16250453E+00 -2.20191336E+00  7.20497778E+00
  37   37   37     Se   34  --   8.89053654E+01  3.04793830E+01 -1.67425451E+00  4.03121135E+00
  38   38   38     Se   34  --   9.05361737E+01  3.07180016E+01 -2.50424661E-02  4.05476894E+00
  39   39   39     Se   34  --   8.67861057E+01  3.03752235E+01 -1.22680883E-02  4.00650719E+00
  40   40   40     Se   34  --   9.19290942E+01  3.07570306E+01  4.02441535E-01  4.03150254E+00
  41   41   41     Se   34  --   8.80055430E+01  3.31354246E+01 -4.99539228E-01  4.05886786E+00
  42   42   42     Se   34  --   8.83170453E+01  3.05441658E+01 -1.20989535E-01  4.00183229E+00
  43   43   43     Se   34  --   9.05611261E+01  3.12081689E+01 -1.41818042E-01  4.09412316E+00
  44   44   44     Se   34  --   8.79631251E+01  3.04009212E+01  8.86953121E-01  4.04186878E+00
  45   45   45     Se   34  --   8.80430150E+01  4.29928213E+01  4.92584818E+00  4.04783364E+00
  46   46   46     Se   34  --   8.69777075E+01  3.03880262E+01 -2.41678162E-01  4.04427873E+00
  47   47   47     Se   34  --   9.18528672E+01  3.04646298E+01 -5.33839057E-01  4.03585043E+00
  48   48   48     Se   34  --   8.93194592E+01  3.06306017E+01  1.25070132E+00  4.09049574E+00
  49   49   49     Sr   38  --   1.12637054E+02  3.46331621E+01  1.73931873E-01  8.31267571E+00
  50   50   50     Sr   38  --   1.11204845E+02  3.49098401E+01  4.56850883E-02  8.31948521E+00
  51   51   51     Sr   38  --   1.11062331E+02  3.51109241E+01 -4.81432401E+00  8.31797032E+00
  52   52   52     Sr   38  --   1.11710205E+02  3.47267218E+01  2.67698294E+00  8.31939327E+00
  53   53   53     Cd   48  --   1.06482861E+02  4.78359268E+01 -1.34561027E+00  1.06134085E+01
  54   54   54     Cd   48  --   1.02666754E+02  4.47126436E+01  3.79699775E+00  1.05959199E+01
  55   55   55     Cd   48  --   1.01965810E+02  4.43331836E+01  1.26603549E+00  1.05849304E+01
  56   56   56     Cd   48  --   1.00218692E+02  5.00751004E+01  6.77691759E+00  1.05766518E+01
  57   57   57     Eu   63  --   1.18846866E+02  5.80547027E+01  7.55831531E-01  1.53415300E+01
  58   58   58     Eu   63  --   1.20250283E+02  6.42378516E+01  3.23690925E-01  1.53401198E+01
  59   59   59     Eu   63  --   1.18921474E+02  5.82723058E+01  3.09786471E+00  1.53393995E+01
  60   60   60     Eu   63  --   1.19429398E+02  6.16510867E+01  4.43300365E+00  1.53387685E+01
------------------------------------------------------------------------------------------------
  Sum                            5.86220410E+03  1.28105564E+03 -8.57092175E-13  4.44000001E+02
```

The error bar is the root of the sum of the squares of the two changes in each element's mean. It covers the settings and the choice between these two functionals, and not the choice of how to divide space.

| Element | First run (e) | Lighter settings (e) | HSE06 (e) | ± |
| --- | --- | --- | --- | --- |
| Sr | +1.674 | +1.674 | +1.683 | 0.008 |
| Eu | +1.637 | +1.637 | +1.660 | 0.023 |
| Cd | +1.383 | +1.385 | +1.407 | 0.022 |
| Se | +1.921 | +1.921 | +1.955 | 0.034 |
| O | -1.162 | -1.162 | -1.179 | 0.017 |

Hirshfeld's rule divides space otherwise. It shares the density at each point among the atoms in proportion to their free, neutral densities, and usually gives smaller charges. Here it was applied to the smooth valence density of the first run.

```
* Integrated atomic properties
# Integrable properties 1 to 4
# Id   cp   ncp   Name  Z   mult     Volume            Pop             Lap          electrons
  1    1    1      O    8   --   5.99834460E+01  8.25275901E+00 -2.27413187E+00  6.26944382E+00
  2    2    2      O    8   --   5.79527744E+01  8.27486381E+00 -2.16082552E+00  6.27338817E+00
  3    3    3      O    8   --   5.98928073E+01  8.25271307E+00 -2.28040436E+00  6.26828608E+00
  4    4    4      O    8   --   6.25303080E+01  8.30001933E+00 -2.10470229E+00  6.29001493E+00
  5    5    5      O    8   --   6.07521450E+01  8.33466235E+00 -2.26595382E+00  6.29537624E+00
  6    6    6      O    8   --   6.02939712E+01  8.30312285E+00 -2.11586443E+00  6.29316834E+00
  7    7    7      O    8   --   6.34922831E+01  8.35767624E+00 -2.14545300E+00  6.29655642E+00
  8    8    8      O    8   --   6.08693818E+01  8.32876763E+00 -2.08321496E+00  6.28316201E+00
  9    9    9      O    8   --   6.17571585E+01  8.26822984E+00 -2.05605429E+00  6.28706260E+00
  10   10   10     O    8   --   6.37464235E+01  8.27834214E+00 -2.21837698E+00  6.27105405E+00
  11   11   11     O    8   --   6.24618329E+01  8.31969723E+00 -2.10031168E+00  6.29338363E+00
  12   12   12     O    8   --   6.37207239E+01  8.41490423E+00 -2.25079505E+00  6.29675838E+00
  13   13   13     O    8   --   6.18853712E+01  8.38082043E+00 -2.13666885E+00  6.28146494E+00
  14   14   14     O    8   --   6.03079809E+01  8.37094609E+00 -2.37316759E+00  6.26970284E+00
  15   15   15     O    8   --   5.87412246E+01  8.29305659E+00 -2.19815619E+00  6.27812498E+00
  16   16   16     O    8   --   6.13246835E+01  8.27946129E+00 -2.16217402E+00  6.28024260E+00
  17   17   17     O    8   --   6.05168146E+01  8.30627260E+00 -2.19257952E+00  6.29478327E+00
  18   18   18     O    8   --   6.04623042E+01  8.29946173E+00 -2.17607373E+00  6.28950410E+00
  19   19   19     O    8   --   6.18475027E+01  8.23709269E+00 -2.20110480E+00  6.25781408E+00
  20   20   20     O    8   --   5.85806125E+01  8.26234362E+00 -2.37083027E+00  6.26630114E+00
  21   21   21     O    8   --   5.89219815E+01  8.24966001E+00 -2.34971883E+00  6.27090249E+00
  22   22   22     O    8   --   5.87708143E+01  8.33924614E+00 -2.38967365E+00  6.26576105E+00
  23   23   23     O    8   --   6.35931660E+01  8.25849309E+00 -2.20878021E+00  6.28571325E+00
  24   24   24     O    8   --   6.04897722E+01  8.26807210E+00 -2.36722736E+00  6.26511495E+00
  25   25   25     O    8   --   5.95889525E+01  8.27116684E+00 -2.38388354E+00  6.26649963E+00
  26   26   26     O    8   --   5.88829687E+01  8.25167284E+00 -2.38872653E+00  6.27143125E+00
  27   27   27     O    8   --   5.85303341E+01  8.28478270E+00 -2.37982950E+00  6.26620854E+00
  28   28   28     O    8   --   5.98010179E+01  8.28145911E+00 -2.28611942E+00  6.27676022E+00
  29   29   29     O    8   --   6.13150485E+01  8.25139722E+00 -2.37026187E+00  6.27730211E+00
  30   30   30     O    8   --   6.05541067E+01  8.39985016E+00 -2.27475172E+00  6.29096454E+00
  31   31   31     O    8   --   5.87565325E+01  8.28469541E+00 -2.38512404E+00  6.26079163E+00
  32   32   32     O    8   --   5.94646926E+01  8.27798155E+00 -2.29847672E+00  6.26818068E+00
  33   33   33     O    8   --   6.11615501E+01  8.37391340E+00 -2.41959725E+00  6.27402877E+00
  34   34   34     O    8   --   5.94106799E+01  8.26526183E+00 -2.38863261E+00  6.26387299E+00
  35   35   35     O    8   --   6.17761241E+01  8.26998467E+00 -2.36038953E+00  6.27167208E+00
  36   36   36     O    8   --   6.08030849E+01  8.29736368E+00 -2.36910218E+00  6.26983972E+00
  37   37   37     Se   34  --   1.27128034E+02  3.24095313E+01  3.13241776E+00  5.58331665E+00
  38   38   38     Se   34  --   1.23663266E+02  3.19195808E+01  2.80688630E+00  5.54574770E+00
  39   39   39     Se   34  --   1.28818263E+02  3.39038806E+01  3.27219213E+00  5.58806483E+00
  40   40   40     Se   34  --   1.30084438E+02  3.24112541E+01  3.00450104E+00  5.56074773E+00
  41   41   41     Se   34  --   1.21788319E+02  3.21344365E+01  2.82864200E+00  5.53290007E+00
  42   42   42     Se   34  --   1.30559838E+02  3.36412479E+01  3.29929608E+00  5.57933365E+00
  43   43   43     Se   34  --   1.23235484E+02  3.19061281E+01  2.74999485E+00  5.54153360E+00
  44   44   44     Se   34  --   1.25444338E+02  3.23729860E+01  3.14680607E+00  5.57704790E+00
  45   45   45     Se   34  --   1.20884511E+02  3.21339391E+01  2.73677305E+00  5.52932836E+00
  46   46   46     Se   34  --   1.20769903E+02  3.22381799E+01  2.85683696E+00  5.53449950E+00
  47   47   47     Se   34  --   1.30085619E+02  3.59229751E+01  2.98675241E+00  5.56006311E+00
  48   48   48     Se   34  --   1.19953318E+02  3.42910331E+01  2.65554029E+00  5.52062731E+00
  49   49   49     Sr   38  --   2.03853967E+02  3.61575982E+01  4.73901976E+00  9.69394313E+00
  50   50   50     Sr   38  --   1.93972722E+02  3.60936998E+01  4.58070595E+00  9.67417930E+00
  51   51   51     Sr   38  --   1.93372076E+02  3.63314606E+01  4.54134404E+00  9.66173109E+00
  52   52   52     Sr   38  --   1.92928190E+02  3.61248936E+01  4.66295968E+00  9.68487415E+00
  53   53   53     Cd   48  --   1.51730299E+02  4.56130117E+01  2.25775419E+00  1.14570224E+01
  54   54   54     Cd   48  --   1.48317907E+02  4.62179020E+01  2.36205194E+00  1.14586507E+01
  55   55   55     Cd   48  --   1.49192120E+02  4.60818797E+01  2.36308908E+00  1.14514385E+01
  56   56   56     Cd   48  --   1.48140858E+02  4.73965376E+01  2.43000836E+00  1.14536857E+01
  57   57   57     Eu   63  --   1.96140077E+02  5.94298550E+01  4.57276526E+00  1.67155835E+01
  58   58   58     Eu   63  --   2.06858766E+02  6.09197139E+01  4.62874421E+00  1.67291893E+01
  59   59   59     Eu   63  --   1.96529832E+02  5.92192263E+01  4.46501631E+00  1.67024389E+01
  60   60   60     Eu   63  --   1.95811383E+02  6.19935295E+01  4.40704046E+00  1.66834155E+01
------------------------------------------------------------------------------------------------
  Sum                            5.86220410E+03  1.26560469E+03 -2.46320297E-10  4.43999999E+02
```

critic2 took 22.3 s, reading the grids included, with 16 threads (AMD EPYC).

| Element | Valence | Mean N | Hirshfeld charge (e) | Bader charge (e) |
| --- | --- | --- | --- | --- |
| Sr | 10 | 9.679 | +0.321 | +1.674 |
| Eu | 17 | 16.708 | +0.292 | +1.637 |
| Cd | 12 | 11.455 | +0.545 | +1.383 |
| Se | 6 | 5.554 | +0.446 | +1.921 |
| O | 6 | 6.277 | -0.277 | -1.162 |

The nominal charges are oxidation states that were assumed with the composition, and not calculated, so they need not be this structure's. Against them the mean Bader charges are Sr +1.67 for +2 (84%), Eu +1.64 for +2 (82%), Cd +1.38 for +2 (69%), Se +1.92 for +4 (48%) and O -1.16 for -2 (58%).

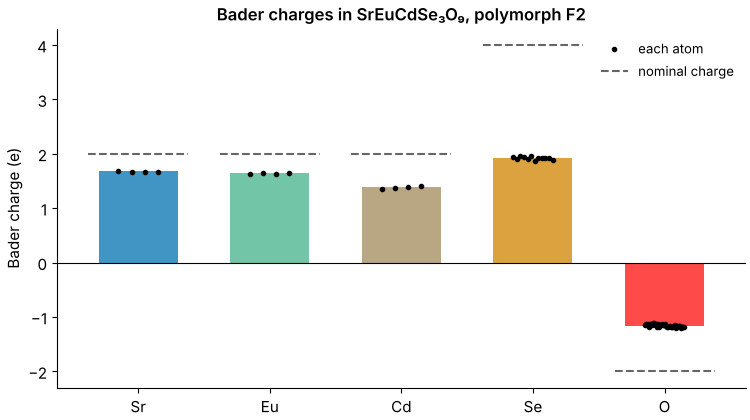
The Bader charge of each atom (dots) and each element's mean (bars), with the assumed nominal charges (dashed).

Neighbours are pairs with no third atom in the sphere that they span, and within 1.2 times either atom's nearest distance, with each distance scaled by the two covalent radii. A contact with under a fifth of the density of the densest one between the same elements is left out, as is one whose line dips twice. Along each pair's straight line the density of all electrons was interpolated, and its least value found. That lies close to the bond critical point of an unbent bond. It is low where closed shells touch, and higher where electrons are shared. Its place divides the distance into two radii.

| Pair | Distance (Å) | In the cell | Least density (e/Å³) | First radius (Å) | Second radius (Å) |
| --- | --- | --- | --- | --- | --- |
| Se2–O12 | 1.689 | 1 | 1.474 | 0.81 | 0.88 |
| Se1–O5 | 1.698 | 1 | 1.445 | 0.82 | 0.88 |
| Se4–O7 | 1.698 | 1 | 1.437 | 0.82 | 0.88 |
| Se7–O23 | 1.699 | 1 | 1.449 | 0.82 | 0.88 |
| Se11–O4 | 1.700 | 1 | 1.438 | 0.82 | 0.88 |
| Se8–O30 | 1.701 | 1 | 1.437 | 0.82 | 0.88 |
| Se9–O34 | 1.702 | 1 | 1.438 | 0.82 | 0.89 |
| Se10–O25 | 1.703 | 1 | 1.434 | 0.82 | 0.89 |
| Se4–O14 | 1.704 | 1 | 1.433 | 0.82 | 0.89 |
| Se5–O35 | 1.705 | 1 | 1.430 | 0.82 | 0.89 |
| Se9–O33 | 1.706 | 1 | 1.424 | 0.82 | 0.89 |
| Se3–O11 | 1.707 | 1 | 1.420 | 0.82 | 0.89 |
| Se10–O36 | 1.708 | 1 | 1.420 | 0.82 | 0.89 |
| Se2–O1 | 1.709 | 1 | 1.415 | 0.82 | 0.89 |
| Se5–O22 | 1.710 | 1 | 1.417 | 0.82 | 0.89 |
| Se6–O13 | 1.710 | 1 | 1.415 | 0.82 | 0.89 |
| Se9–O29 | 1.710 | 1 | 1.413 | 0.82 | 0.89 |
| Se12–O24 | 1.710 | 1 | 1.416 | 0.82 | 0.89 |
| Se2–O26 | 1.711 | 1 | 1.412 | 0.82 | 0.89 |
| Se6–O2 | 1.712 | 1 | 1.413 | 0.82 | 0.89 |
| Se4–O18 | 1.713 | 1 | 1.403 | 0.82 | 0.89 |
| Se11–O21 | 1.714 | 1 | 1.405 | 0.82 | 0.89 |
| Se12–O31 | 1.714 | 1 | 1.405 | 0.82 | 0.89 |
| Se11–O17 | 1.715 | 1 | 1.394 | 0.82 | 0.89 |
| Se1–O10 | 1.718 | 1 | 1.393 | 0.82 | 0.89 |
| Se3–O16 | 1.720 | 1 | 1.388 | 0.83 | 0.89 |
| Se7–O27 | 1.720 | 1 | 1.389 | 0.83 | 0.89 |
| Se1–O9 | 1.722 | 1 | 1.379 | 0.83 | 0.90 |
| Se8–O19 | 1.724 | 1 | 1.374 | 0.83 | 0.90 |
| Se3–O15 | 1.727 | 1 | 1.364 | 0.83 | 0.90 |
| Se12–O20 | 1.728 | 1 | 1.366 | 0.83 | 0.90 |
| Se5–O3 | 1.729 | 1 | 1.359 | 0.83 | 0.90 |
| Se7–O28 | 1.729 | 1 | 1.363 | 0.83 | 0.90 |
| Se10–O32 | 1.729 | 1 | 1.360 | 0.83 | 0.90 |
| Se6–O6 | 1.732 | 1 | 1.346 | 0.83 | 0.90 |
| Se8–O8 | 1.736 | 1 | 1.343 | 0.83 | 0.90 |
| Cd1–O6 | 2.229 | 1 | 0.438 | 1.16 | 1.07 |
| Cd1–O19 | 2.235 | 1 | 0.434 | 1.16 | 1.07 |
| Cd1–O15 | 2.290 | 1 | 0.373 | 1.19 | 1.10 |
| Cd2–O10 | 2.296 | 1 | 0.377 | 1.19 | 1.10 |
| Cd3–O7 | 2.296 | 1 | 0.351 | 1.19 | 1.10 |
| Cd2–O11 | 2.297 | 1 | 0.373 | 1.19 | 1.10 |
| Cd4–O13 | 2.314 | 1 | 0.359 | 1.20 | 1.11 |
| Cd3–O17 | 2.316 | 1 | 0.356 | 1.20 | 1.11 |
| Cd4–O4 | 2.325 | 1 | 0.329 | 1.21 | 1.12 |
| Cd4–O18 | 2.329 | 1 | 0.348 | 1.21 | 1.12 |
| Cd3–O16 | 2.341 | 1 | 0.340 | 1.22 | 1.12 |
| Cd4–O3 | 2.343 | 1 | 0.333 | 1.22 | 1.12 |
| Cd3–O32 | 2.345 | 1 | 0.334 | 1.22 | 1.13 |
| Cd2–O2 | 2.350 | 1 | 0.330 | 1.22 | 1.13 |
| Cd3–O8 | 2.377 | 1 | 0.307 | 1.24 | 1.14 |
| Cd4–O9 | 2.400 | 1 | 0.289 | 1.25 | 1.15 |
| Cd1–O28 | 2.443 | 1 | 0.263 | 1.27 | 1.17 |
| Cd2–O1 | 2.445 | 1 | 0.259 | 1.27 | 1.17 |
| Cd2–O8 | 2.534 | 1 | 0.220 | 1.29 | 1.24 |
| Cd3–O15 | 2.540 | 1 | 0.217 | 1.30 | 1.24 |
| Cd2–O9 | 2.589 | 1 | 0.199 | 1.32 | 1.27 |
| Cd1–O8 | 2.612 | 1 | 0.190 | 1.33 | 1.28 |
| Cd2–O6 | 2.624 | 1 | 0.182 | 1.34 | 1.29 |
| Cd1–O9 | 2.638 | 1 | 0.178 | 1.35 | 1.29 |
| Cd4–O2 | 2.653 | 1 | 0.169 | 1.35 | 1.30 |
| Cd4–O16 | 2.661 | 1 | 0.159 | 1.36 | 1.30 |
| Eu3–O26 | 2.509 | 1 | 0.263 | 1.33 | 1.18 |
| Eu2–O4 | 2.527 | 1 | 0.258 | 1.34 | 1.19 |
| Eu1–O22 | 2.538 | 1 | 0.251 | 1.35 | 1.19 |
| Eu2–O20 | 2.538 | 1 | 0.250 | 1.35 | 1.19 |
| Eu1–O2 | 2.543 | 1 | 0.244 | 1.35 | 1.20 |
| Eu2–O13 | 2.544 | 1 | 0.241 | 1.35 | 1.20 |
| Eu4–O21 | 2.564 | 1 | 0.232 | 1.36 | 1.21 |
| Eu2–O23 | 2.587 | 1 | 0.226 | 1.37 | 1.22 |
| Eu3–O27 | 2.587 | 1 | 0.224 | 1.37 | 1.22 |
| Eu2–O21 | 2.588 | 1 | 0.225 | 1.37 | 1.22 |
| Eu4–O31 | 2.590 | 1 | 0.222 | 1.37 | 1.22 |
| Eu4–O34 | 2.592 | 1 | 0.218 | 1.37 | 1.22 |
| Eu3–O20 | 2.594 | 1 | 0.223 | 1.37 | 1.22 |
| Eu2–O32 | 2.595 | 1 | 0.220 | 1.38 | 1.22 |
| Eu3–O30 | 2.602 | 1 | 0.215 | 1.38 | 1.22 |
| Eu1–O5 | 2.604 | 1 | 0.217 | 1.38 | 1.22 |
| Eu2–O19 | 2.608 | 1 | 0.207 | 1.38 | 1.23 |
| Eu3–O25 | 2.610 | 1 | 0.210 | 1.38 | 1.23 |
| Eu3–O28 | 2.618 | 1 | 0.210 | 1.39 | 1.23 |
| Eu3–O29 | 2.635 | 1 | 0.202 | 1.40 | 1.24 |
| Eu4–O27 | 2.639 | 1 | 0.202 | 1.40 | 1.24 |
| Eu1–O31 | 2.646 | 1 | 0.198 | 1.40 | 1.24 |
| Eu1–O14 | 2.648 | 1 | 0.196 | 1.40 | 1.24 |
| Eu4–O36 | 2.652 | 1 | 0.195 | 1.41 | 1.25 |
| Eu4–O20 | 2.659 | 1 | 0.190 | 1.41 | 1.25 |
| Eu1–O18 | 2.702 | 1 | 0.173 | 1.43 | 1.27 |
| Eu1–O1 | 2.702 | 1 | 0.173 | 1.43 | 1.27 |
| Eu4–O22 | 2.708 | 1 | 0.172 | 1.44 | 1.27 |
| Eu4–O23 | 2.747 | 1 | 0.156 | 1.46 | 1.29 |
| Eu1–O3 | 2.762 | 1 | 0.151 | 1.46 | 1.30 |
| Eu3–O24 | 2.796 | 1 | 0.141 | 1.48 | 1.31 |
| Eu2–O36 | 2.813 | 1 | 0.137 | 1.49 | 1.32 |
| Eu1–O24 | 2.831 | 1 | 0.131 | 1.47 | 1.36 |
| Eu4–O35 | 2.861 | 1 | 0.122 | 1.49 | 1.37 |
| Sr1–O7 | 2.546 | 1 | 0.218 | 1.32 | 1.22 |
| Sr4–O25 | 2.576 | 1 | 0.204 | 1.34 | 1.24 |
| Sr2–O22 | 2.586 | 1 | 0.197 | 1.34 | 1.24 |
| Sr3–O14 | 2.592 | 1 | 0.191 | 1.35 | 1.24 |
| Sr3–O31 | 2.593 | 1 | 0.193 | 1.35 | 1.24 |
| Sr2–O27 | 2.594 | 1 | 0.191 | 1.35 | 1.25 |
| Sr2–O26 | 2.597 | 1 | 0.194 | 1.35 | 1.25 |
| Sr1–O12 | 2.600 | 1 | 0.195 | 1.35 | 1.25 |
| Sr1–O33 | 2.600 | 1 | 0.190 | 1.35 | 1.25 |
| Sr2–O5 | 2.616 | 1 | 0.184 | 1.36 | 1.26 |
| Sr1–O3 | 2.626 | 1 | 0.181 | 1.37 | 1.26 |
| Sr2–O33 | 2.633 | 1 | 0.180 | 1.37 | 1.26 |
| Sr1–O10 | 2.643 | 1 | 0.171 | 1.37 | 1.27 |
| Sr3–O12 | 2.644 | 1 | 0.174 | 1.37 | 1.27 |
| Sr3–O34 | 2.649 | 1 | 0.172 | 1.38 | 1.27 |
| Sr4–O34 | 2.656 | 1 | 0.169 | 1.38 | 1.27 |
| Sr3–O35 | 2.660 | 1 | 0.169 | 1.38 | 1.28 |
| Sr3–O33 | 2.661 | 1 | 0.168 | 1.38 | 1.28 |
| Sr2–O1 | 2.677 | 1 | 0.162 | 1.39 | 1.28 |
| Sr4–O28 | 2.686 | 1 | 0.160 | 1.40 | 1.29 |
| Sr1–O14 | 2.687 | 1 | 0.158 | 1.40 | 1.29 |
| Sr4–O17 | 2.687 | 1 | 0.159 | 1.40 | 1.29 |
| Sr2–O24 | 2.690 | 1 | 0.159 | 1.40 | 1.29 |
| Sr4–O15 | 2.692 | 1 | 0.155 | 1.40 | 1.29 |
| Sr1–O16 | 2.693 | 1 | 0.156 | 1.40 | 1.29 |
| Sr4–O30 | 2.699 | 1 | 0.158 | 1.40 | 1.30 |
| Sr3–O25 | 2.709 | 1 | 0.150 | 1.41 | 1.30 |
| Sr4–O32 | 2.709 | 1 | 0.151 | 1.41 | 1.30 |
| Sr4–O21 | 2.715 | 1 | 0.149 | 1.41 | 1.30 |
| Sr3–O26 | 2.742 | 1 | 0.141 | 1.43 | 1.32 |
| Sr2–O29 | 2.850 | 1 | 0.111 | 1.45 | 1.40 |
| Sr4–O29 | 2.881 | 1 | 0.104 | 1.47 | 1.41 |
| Sr1–O11 | 2.965 | 1 | 0.084 | 1.51 | 1.45 |
| Sr3–O36 | 2.970 | 1 | 0.085 | 1.51 | 1.46 |
| Sr1–O35 | 3.008 | 1 | 0.078 | 1.53 | 1.47 |
| Sr2–O10 | 3.055 | 1 | 0.071 | 1.56 | 1.50 |
| Eu1–Se5 | 3.433 | 1 | 0.075 | 1.61 | 1.82 |
| Eu4–Se12 | 3.462 | 1 | 0.071 | 1.63 | 1.83 |
| Eu3–Se7 | 3.534 | 1 | 0.063 | 1.66 | 1.87 |
| Eu2–Se11 | 3.598 | 1 | 0.054 | 1.69 | 1.91 |
| Sr4–Se10 | 3.475 | 1 | 0.060 | 1.60 | 1.88 |
| Sr3–Se9 | 3.489 | 1 | 0.059 | 1.60 | 1.88 |
| Sr2–Se2 | 3.548 | 1 | 0.054 | 1.63 | 1.92 |
| Sr1–Se4 | 3.594 | 1 | 0.047 | 1.65 | 1.94 |

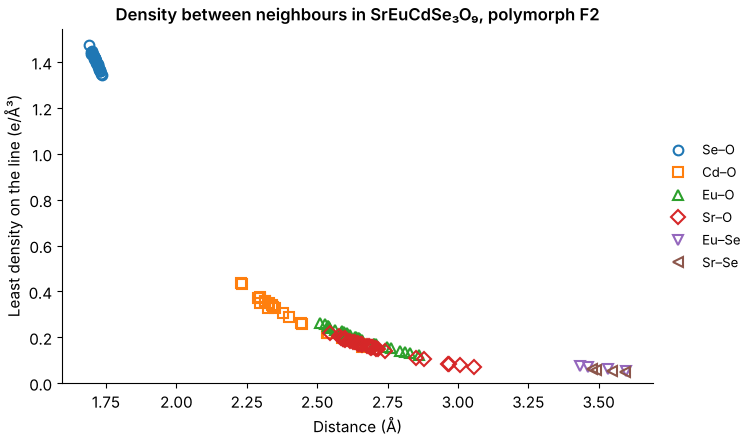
The least electron density on the straight line between each pair of neighbours, against their distance.

This is the density in e/Å³ along the densest contact of each pair of elements, against the share of the way from the first atom to the second.

| Share | Se–O, 1.69 Å | Cd–O, 2.23 Å | Eu–O, 2.51 Å | Sr–O, 2.55 Å | Eu–Se, 3.43 Å | Sr–Se, 3.47 Å |
| --- | --- | --- | --- | --- | --- | --- |
| 0.15 | 77.5 | 24.4 | 36.7 | 15.4 | 9.18 | 4.46 |
| 0.20 | 33.8 | 15.7 | 10.2 | 4.75 | 3.42 | 2.26 |
| 0.25 | 12.9 | 8.49 | 4.49 | 2.8 | 1.54 | 1.07 |
| 0.30 | 5.21 | 4.05 | 2.48 | 1.7 | 0.657 | 0.456 |
| 0.35 | 2.6 | 1.91 | 1.36 | 0.96 | 0.275 | 0.189 |
| 0.40 | 1.75 | 0.969 | 0.735 | 0.528 | 0.126 | 0.0886 |
| 0.45 | 1.5 | 0.576 | 0.419 | 0.308 | 0.0791 | 0.0606 |
| 0.50 | 1.49 | 0.445 | 0.283 | 0.224 | 0.0801 | 0.0685 |
| 0.55 | 1.63 | 0.463 | 0.269 | 0.233 | 0.116 | 0.105 |
| 0.60 | 1.91 | 0.601 | 0.353 | 0.325 | 0.193 | 0.18 |
| 0.65 | 2.37 | 0.898 | 0.555 | 0.525 | 0.336 | 0.319 |
| 0.70 | 3.04 | 1.44 | 0.962 | 0.92 | 0.581 | 0.558 |
| 0.75 | 3.97 | 2.35 | 1.73 | 1.67 | 0.968 | 0.941 |
| 0.80 | 5.11 | 3.81 | 3.08 | 3 | 1.67 | 1.62 |
| 0.85 | 6.9 | 5.81 | 5.2 | 5.14 | 4.92 | 4.65 |

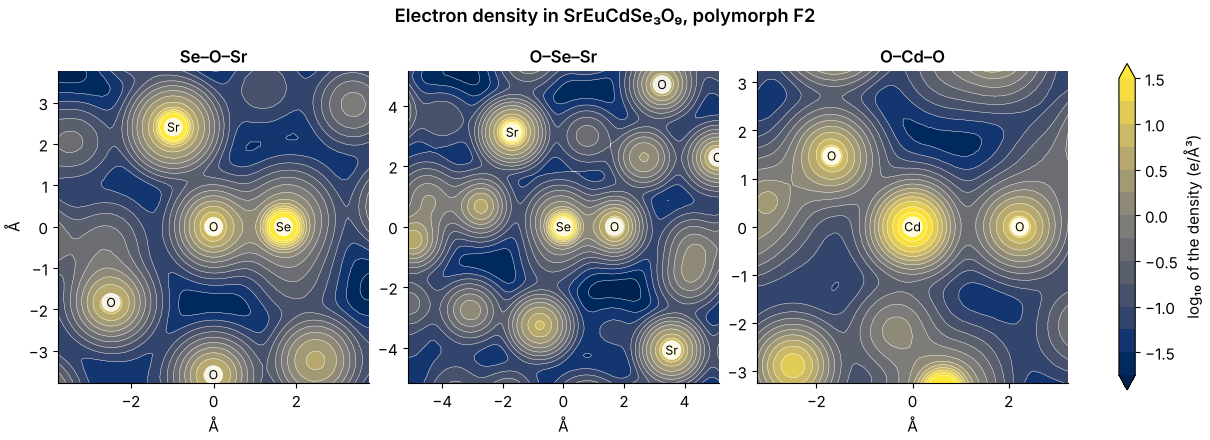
The density of all electrons in planes through Se–O–Sr, O–Se–Sr and O–Cd–O, with contours a quarter of a decade apart. Atoms within 0.35 Å of a plane are labelled.

The electron localisation function, ELF, is near 1 where electrons pair, 0.5 in a uniform gas, and near 0 between closed shells. It was found from the smooth valence orbitals, as the mean of the two spins', on a grid of 40×64×84 points, so it is only qualitative near a nucleus, and means nothing inside the cores. These are its values along the same lines.

| Share | Se–O | Cd–O | Eu–O | Sr–O | Eu–Se | Sr–Se |
| --- | --- | --- | --- | --- | --- | --- |
| 0.25 | 0.61 | 0.05 | 0.78 | 0.89 | 0.74 | 0.87 |
| 0.30 | 0.66 | 0.12 | 0.76 | 0.88 | 0.63 | 0.72 |
| 0.35 | 0.71 | 0.18 | 0.69 | 0.81 | 0.37 | 0.33 |
| 0.40 | 0.74 | 0.19 | 0.52 | 0.56 | 0.09 | 0.05 |
| 0.45 | 0.75 | 0.15 | 0.24 | 0.21 | 0.03 | 0.02 |
| 0.50 | 0.76 | 0.13 | 0.09 | 0.07 | 0.06 | 0.07 |
| 0.55 | 0.77 | 0.24 | 0.10 | 0.12 | 0.39 | 0.44 |
| 0.60 | 0.78 | 0.52 | 0.32 | 0.38 | 0.82 | 0.85 |
| 0.65 | 0.77 | 0.76 | 0.67 | 0.70 | 0.95 | 0.95 |
| 0.70 | 0.74 | 0.84 | 0.84 | 0.84 | 0.98 | 0.98 |
| 0.75 | 0.67 | 0.85 | 0.87 | 0.87 | 0.98 | 0.98 |

| Pair | Mean ELF where the density is least |
| --- | --- |
| Se–O | 0.75 |
| Cd–O | 0.11 |
| Eu–O | 0.06 |
| Sr–O | 0.05 |
| Eu–Se | 0.03 |
| Sr–Se | 0.02 |

Its maxima above 0.6 that lie over 0.45 Å from every nucleus mark bonding pairs, lone pairs, or the closed outer shell of an anion or a cation. One this close to a heavy atom can lie inside its core. In a void with almost no density the function is unreliable. Those over 0.5 Å beyond the nearest atom's covalent radius aren't listed. This is the highest beside each site.

| Nearest site | ELF | Fractional position | Distance (Å) | Next nearest | Its distance (Å) |
| --- | --- | --- | --- | --- | --- |
| Se9 | 0.98 | 0.400 0.125 0.060 | 0.89 | O34 | 2.22 |
| Se10 | 0.98 | 0.300 0.188 0.274 | 0.83 | O36 | 2.21 |
| Se4 | 0.98 | 0.775 0.219 0.750 | 0.84 | O7 | 2.20 |
| Se2 | 0.98 | 0.575 0.891 0.929 | 0.93 | O12 | 2.21 |
| Se11 | 0.98 | 0.075 0.438 0.405 | 0.86 | O17 | 2.21 |
| Se5 | 0.98 | 0.525 0.469 0.893 | 0.77 | O35 | 2.14 |
| Se1 | 0.98 | 0.675 0.797 0.726 | 0.75 | O5 | 2.07 |
| Se6 | 0.98 | 0.925 0.547 0.595 | 0.75 | O6 | 2.17 |
| Se3 | 0.98 | 0.900 0.125 0.571 | 0.78 | O11 | 2.13 |
| Se12 | 0.98 | 0.425 0.547 0.107 | 0.89 | O24 | 2.22 |
| Se7 | 0.98 | 0.225 0.781 0.238 | 0.80 | O28 | 2.17 |
| Se8 | 0.98 | 0.150 0.859 0.429 | 0.72 | O30 | 2.10 |
| Sr4 | 0.89 | 0.950 0.062 0.262 | 0.70 | O25 | 2.24 |
| Sr2 | 0.89 | 0.225 0.844 0.929 | 0.71 | O33 | 2.29 |
| Sr1 | 0.89 | 0.350 0.188 0.845 | 0.72 | O33 | 2.29 |
| Sr3 | 0.89 | 0.725 0.250 0.060 | 0.70 | O31 | 2.17 |
| O19 | 0.89 | 0.475 0.688 0.405 | 0.61 | Se8 | 2.04 |
| O15 | 0.88 | 0.800 0.031 0.440 | 0.59 | Se3 | 1.98 |
| O10 | 0.88 | 0.350 0.953 0.738 | 0.60 | Se1 | 1.93 |
| O28 | 0.88 | 0.900 0.906 0.321 | 0.58 | Se7 | 1.99 |
| O16 | 0.88 | 0.500 0.203 0.655 | 0.61 | Se3 | 2.01 |
| O31 | 0.88 | 0.775 0.391 0.036 | 0.60 | Se12 | 1.99 |
| O1 | 0.88 | 0.925 0.750 0.845 | 0.59 | Se2 | 1.99 |
| O13 | 0.88 | 0.275 0.422 0.524 | 0.58 | Se6 | 2.00 |
| O27 | 0.88 | 0.075 0.750 0.107 | 0.58 | Se7 | 1.97 |
| O33 | 0.88 | 0.225 0.094 0.929 | 0.60 | Se9 | 2.00 |
| O2 | 0.88 | 0.025 0.609 0.738 | 0.65 | Eu1 | 1.90 |
| O24 | 0.88 | 0.500 0.719 0.012 | 0.65 | Se12 | 2.02 |
| O32 | 0.88 | 0.600 0.219 0.357 | 0.60 | Se10 | 1.96 |
| O14 | 0.88 | 0.900 0.266 0.893 | 0.61 | Sr3 | 1.99 |
| O6 | 0.88 | 0.100 0.719 0.500 | 0.63 | Se6 | 2.04 |
| O25 | 0.88 | 0.625 0.047 0.190 | 0.58 | Se10 | 1.96 |
| O35 | 0.88 | 0.475 0.297 0.988 | 0.63 | Se5 | 2.02 |
| O36 | 0.88 | 0.350 0.375 0.190 | 0.59 | Se10 | 2.00 |
| O34 | 0.88 | 0.075 0.266 0.143 | 0.61 | Se9 | 1.99 |
| O22 | 0.88 | 0.175 0.625 0.952 | 0.62 | Sr2 | 2.00 |
| O4 | 0.88 | 0.650 0.453 0.464 | 0.59 | Se11 | 1.94 |
| O12 | 0.88 | 0.625 0.078 0.857 | 0.63 | Se2 | 1.97 |
| O20 | 0.88 | 0.600 0.578 0.238 | 0.62 | Eu2 | 1.93 |
| O11 | 0.88 | 0.700 0.953 0.655 | 0.63 | Se3 | 2.01 |
| O29 | 0.88 | 0.325 0.953 0.155 | 0.59 | Se9 | 1.98 |
| O26 | 0.88 | 0.750 0.906 0.060 | 0.57 | Eu3 | 1.95 |
| O9 | 0.88 | 0.575 0.703 0.595 | 0.59 | Se1 | 2.03 |
| O23 | 0.88 | 0.200 0.578 0.310 | 0.57 | Se7 | 2.01 |
| O3 | 0.88 | 0.225 0.422 0.810 | 0.65 | Se5 | 2.02 |
| O7 | 0.88 | 0.200 0.203 0.690 | 0.62 | Se4 | 2.02 |
| O21 | 0.88 | 0.925 0.406 0.274 | 0.55 | Se11 | 1.98 |
| O17 | 0.88 | 0.950 0.219 0.452 | 0.58 | Se11 | 1.99 |
| O30 | 0.88 | 0.250 0.000 0.321 | 0.57 | Se8 | 1.96 |
| O8 | 0.88 | 0.250 0.922 0.571 | 0.65 | Cd2 | 1.89 |
| O18 | 0.88 | 0.875 0.453 0.714 | 0.61 | Se4 | 2.06 |
| O5 | 0.88 | 0.425 0.688 0.845 | 0.62 | Se1 | 2.02 |
| Eu2 | 0.80 | 0.575 0.469 0.369 | 0.69 | O4 | 1.97 |
| Eu3 | 0.80 | 0.700 0.812 0.155 | 0.65 | O27 | 2.07 |
| Eu1 | 0.80 | 0.825 0.547 0.833 | 0.67 | O5 | 2.11 |
| Eu4 | 0.80 | 0.975 0.500 0.131 | 0.69 | O20 | 2.08 |

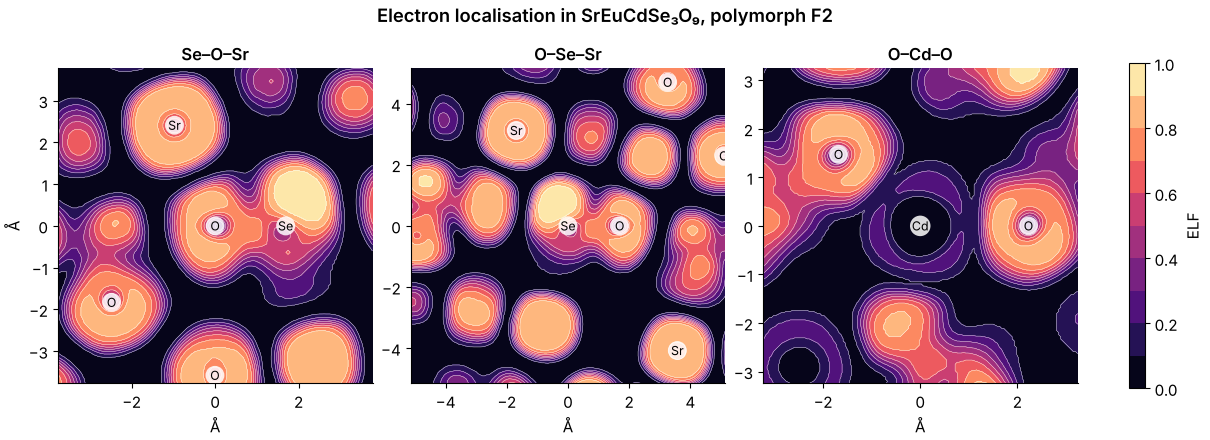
The electron localisation function of the valence electrons in planes through Se–O–Sr, O–Se–Sr and O–Cd–O. Atoms within 0.35 Å of a plane are labelled, and values inside their cores mean nothing. Any specks or ragged edges where the density is low are numerical noise.

VASP averages an electron's electrostatic energy in the smooth density over a small sphere round each nucleus. Between atoms of one element, a lower energy tends to bind the core electrons more tightly. It isn't a core level, which also feels exchange and correlation, and the true shape of the atom's own shells inside its sphere. So calculated core levels can split by more or less. These are VASP's values in eV, with the atoms in order of atomic number.

```
 average (electrostatic) potential at core
       1-119.6740       2-119.8907       3-119.8106       4-119.6071       5-119.5942
       6-120.0574       7-119.6672       8-120.1568       9-119.9530      10-119.8203
      11-119.8434      12-119.4460      13-119.8581      14-119.5825      15-120.0890
      16-119.9119      17-119.8089      18-119.7287      19-120.0424      20-119.6883
      21-119.5577      22-119.6539      23-119.6703      24-119.7067      25-119.7042
      26-119.5220      27-119.6259      28-119.8021      29-119.5957      30-119.7663
      31-119.6750      32-119.9181      33-119.6792      34-119.6573      35-119.6188
      36-119.6540      37 -60.7398      38 -60.6827      39 -60.8187      40 -60.7510
      41 -60.8295      42 -60.8193      43 -60.9004      44 -60.9628      45 -60.7902
      46 -60.8598      47 -60.7541      48 -60.9295      49 -59.9197      50 -59.8586
      51 -59.8532      52 -60.1215      53 -72.2337      54 -72.0591      55 -71.9971
      56 -71.8330      57 -88.6200      58 -88.5266      59 -88.5967      60 -88.6224
```

| Site | Energy at the core (eV) | Below the element's mean (eV) | Madelung potential of the Bader charges (V) | Of the nominal charges (V) |
| --- | --- | --- | --- | --- |
| Sr1 | -59.920 | -0.02 | -15.77 | -21.39 |
| Sr2 | -59.859 | -0.08 | -15.72 | -21.50 |
| Sr3 | -59.853 | -0.09 | -15.91 | -21.94 |
| Sr4 | -60.121 | +0.18 | -15.17 | -20.25 |
| Eu1 | -88.620 | +0.03 | -15.84 | -21.91 |
| Eu2 | -88.527 | -0.06 | -15.77 | -21.72 |
| Eu3 | -88.597 | +0.01 | -15.65 | -21.58 |
| Eu4 | -88.622 | +0.03 | -15.84 | -22.06 |
| Cd1 | -72.234 | +0.20 | -14.37 | -21.51 |
| Cd2 | -72.059 | +0.03 | -14.99 | -22.45 |
| Cd3 | -71.997 | -0.03 | -15.41 | -23.26 |
| Cd4 | -71.833 | -0.20 | -15.93 | -24.21 |
| Se1 | -60.740 | -0.08 | -21.42 | -40.99 |
| Se2 | -60.683 | -0.14 | -21.34 | -41.50 |
| Se3 | -60.819 | 0.00 | -21.24 | -40.07 |
| Se4 | -60.751 | -0.07 | -21.40 | -40.84 |
| Se5 | -60.830 | +0.01 | -21.33 | -41.68 |
| Se6 | -60.819 | 0.00 | -21.37 | -40.23 |
| Se7 | -60.900 | +0.08 | -20.13 | -39.59 |
| Se8 | -60.963 | +0.14 | -20.65 | -39.69 |
| Se9 | -60.790 | -0.03 | -21.27 | -41.37 |
| Se10 | -60.860 | +0.04 | -21.28 | -41.32 |
| Se11 | -60.754 | -0.07 | -21.16 | -40.35 |
| Se12 | -60.929 | +0.11 | -20.49 | -40.67 |
| O1 | -119.674 | -0.08 | +12.20 | +21.52 |
| O2 | -119.891 | +0.14 | +12.23 | +22.18 |
| O3 | -119.811 | +0.06 | +12.23 | +21.37 |
| O4 | -119.607 | -0.14 | +12.32 | +22.81 |
| O5 | -119.594 | -0.16 | +14.15 | +25.55 |
| O6 | -120.057 | +0.31 | +14.44 | +27.90 |
| O7 | -119.667 | -0.08 | +12.65 | +23.09 |
| O8 | -120.157 | +0.41 | +12.48 | +23.80 |
| O9 | -119.953 | +0.20 | +12.13 | +23.06 |
| O10 | -119.820 | +0.07 | +12.28 | +21.82 |
| O11 | -119.843 | +0.09 | +14.08 | +26.94 |
| O12 | -119.446 | -0.31 | +13.97 | +25.18 |
| O13 | -119.858 | +0.11 | +12.47 | +22.80 |
| O14 | -119.582 | -0.17 | +12.63 | +21.22 |
| O15 | -120.089 | +0.34 | +13.07 | +23.62 |
| O16 | -119.912 | +0.16 | +12.47 | +22.61 |
| O17 | -119.809 | +0.06 | +14.55 | +27.61 |
| O18 | -119.729 | -0.02 | +14.04 | +26.80 |
| O19 | -120.042 | +0.29 | +12.55 | +22.84 |
| O20 | -119.688 | -0.06 | +12.90 | +21.98 |
| O21 | -119.558 | -0.19 | +12.68 | +21.45 |
| O22 | -119.654 | -0.10 | +12.55 | +20.99 |
| O23 | -119.670 | -0.08 | +14.16 | +26.51 |
| O24 | -119.707 | -0.04 | +14.03 | +25.04 |
| O25 | -119.704 | -0.05 | +12.90 | +21.60 |
| O26 | -119.522 | -0.23 | +12.80 | +21.26 |
| O27 | -119.626 | -0.13 | +12.74 | +21.67 |
| O28 | -119.802 | +0.05 | +12.77 | +22.83 |
| O29 | -119.596 | -0.16 | +14.42 | +25.41 |
| O30 | -119.766 | +0.02 | +14.46 | +26.35 |
| O31 | -119.675 | -0.08 | +12.42 | +20.92 |
| O32 | -119.918 | +0.17 | +12.76 | +22.25 |
| O33 | -119.679 | -0.07 | +13.31 | +22.03 |
| O34 | -119.657 | -0.09 | +12.77 | +21.31 |
| O35 | -119.619 | -0.13 | +13.91 | +24.66 |
| O36 | -119.654 | -0.10 | +14.10 | +25.01 |

The Madelung potentials are Ewald sums over point charges at the other nuclei. A higher one binds electrons more tightly, but it leaves out the atom's own charge and the shapes of its neighbours, so it need not follow small shifts. Their energy, E = ½ Σ qV, is -11.06 eV per atom with the Bader charges and -34.74 with the nominal ones.

## Thermal conductivity of the lattice of polymorph F2

The phonons here are calculated in the learned interatomic potential that was used for the structure search.

Phonons carry heat in two ways. Each mode travels as a particle until it is scattered, which gives κ = Σ c·v·v·τ/V from its heat capacity c, group velocity v and lifetime τ. Where branches lie closer together than their widths, heat also passes between them like a wave. That second part, the coherence, comes from the terms of the Green–Kubo formula that join two different branches at one wave vector, each weighted by a Lorentzian of their difference in frequency with the sum of their widths. It is negligible in simple crystals, but its share grows with temperature, and it can dominate in large or soft cells. Both need the modes' widths, and so the cubic part of the energy.

Polymorph F2's values are those of ordering F2-80 (P1, 60 atoms) alone. It stands for 99% of the weight at 300 K, which is its own and that of any other orderings that weren't calculated and are assigned to it. It is periodic, so disorder among the sites isn't included.

### Polymorph F2

The structure (60 atoms in the primitive cell) is at rest in the potential, and its harmonic constants come from a supercell of 2760 atoms.

#### How anharmonic it is

Six supercells were drawn at each temperature from the harmonic phonons' own distribution of displacements, with zero-point motion and without modes under 0.3 THz. The measure is the rms of the force that the harmonic constants miss, over the rms of the whole force. The test's supercell is smaller than the phonons', and has harmonic constants of its own. Perturbation theory is taken here to be rough where that passes 0.4.

| T (K) | All atoms | O | Se | Sr | Cd | Eu |
| --- | --- | --- | --- | --- | --- | --- |
| 100 | 0.206 | 0.210 | 0.197 | 0.214 | 0.346 | 0.228 |
| 300 | 0.384 | 0.404 | 0.280 | 0.370 | 0.745 | 0.299 |
| 600 | 0.569 | 0.592 | 0.412 | 0.513 | 0.893 | 0.487 |

#### Third-order force constants

Each atom of the primitive cell was moved by ±0.03 Å along each axis, together with each atom within 5.32 Å of it, in a supercell of 180 atoms. That took 94,032 supercells. From the force F on a third atom, Φ = −[F(+,+) − F(+,−) − F(−,+) + F(−,−)]/(4h²), where h is the step. The constants were kept for the 54,828 ordered sets of three atoms, the first in the primitive cell, that all lie within that range of one another. They should not depend on the order of the three, and averaging over the orders changed them by 0.49%. They should also sum to zero over any one atom, since moving the whole crystal costs nothing. The cut-off breaks that rule slightly, and restoring it changed them by 0.46%.

#### Widths

A mode decays into two others, or merges with one, at a rate given by the golden rule, and its width is that rate over 2π. The sum runs over a mesh of 72 wave vectors, of which 38 are distinct, with tetrahedra for the conservation of energy. Natural isotopes add a width that doesn't depend on temperature. Widths here are full widths in THz, and a lifetime is τ = 1/(2π × width). These are the optical modes at Γ. The rule fails for a mode that is wider than its frequency, and overstates the isotopes' width in a flat branch. No separate long-range electric term is added to the phonons, so the splitting of longitudinal from transverse optical modes is missing at Γ and rough near it.

| Mode | THz | Width at 100 K | 300 K | 600 K | From isotopes | Lifetime at 300 K (ps) |
| --- | --- | --- | --- | --- | --- | --- |
| 4 | 0.72 | overdamped | overdamped | overdamped | 0.0000 | overdamped |
| 5 | 1.03 | overdamped | overdamped | overdamped | 0.0000 | overdamped |
| 6 | 1.25 | 0.5243 | overdamped | overdamped | 0.0001 | overdamped |
| 7 | 1.35 | 0.5830 | overdamped | overdamped | 0.0001 | overdamped |
| 8 | 1.48 | 0.3064 | 0.9375 | overdamped | 0.0001 | 0.170 |
| 9 | 1.60 | 0.1954 | 0.6058 | 1.2165 | 0.0001 | 0.263 |
| 10 | 1.65 | 0.0941 | 0.2956 | 0.5946 | 0.0002 | 0.538 |
| 11 | 1.69 | 0.3932 | 1.2012 | overdamped | 0.0003 | 0.132 |
| 12 | 1.78 | 0.6687 | overdamped | overdamped | 0.0004 | overdamped |
| 13 | 1.89 | 0.4652 | 1.4180 | overdamped | 0.0005 | 0.112 |
| 14 | 2.08 | 0.2761 | 0.8436 | 1.6914 | 0.0002 | 0.189 |
| 15 | 2.10 | 0.2252 | 0.6971 | 1.3999 | 0.0005 | 0.228 |
| 16 | 2.21 | 0.1294 | 0.4033 | 0.8107 | 0.0001 | 0.394 |
| 17 | 2.28 | 0.2229 | 0.6855 | 1.3756 | 0.0003 | 0.232 |
| 18 | 2.30 | 0.1898 | 0.5861 | 1.1767 | 0.0005 | 0.271 |
| 19 | 2.36 | 0.1746 | 0.5406 | 1.0857 | 0.0004 | 0.294 |
| 20 | 2.43 | 0.1361 | 0.4282 | 0.8621 | 0.0007 | 0.371 |
| 21 | 2.47 | 0.2624 | 0.8089 | 1.6237 | 0.0004 | 0.197 |
| 22 | 2.53 | 0.1145 | 0.3598 | 0.7242 | 0.0003 | 0.442 |
| 23 | 2.57 | 0.1309 | 0.4065 | 0.8172 | 0.0004 | 0.391 |
| 24 | 2.63 | 0.1215 | 0.3773 | 0.7584 | 0.0004 | 0.421 |
| 25 | 2.68 | 0.0667 | 0.2148 | 0.4334 | 0.0003 | 0.740 |
| 26 | 2.73 | 0.0682 | 0.2200 | 0.4441 | 0.0005 | 0.722 |
| 27 | 2.76 | 0.1704 | 0.5317 | 1.0694 | 0.0006 | 0.299 |
| 28 | 2.80 | 0.1711 | 0.5288 | 1.0623 | 0.0006 | 0.301 |
| 29 | 2.85 | 0.1769 | 0.5496 | 1.1042 | 0.0005 | 0.289 |
| 30 | 2.92 | 0.2134 | 0.6592 | 1.3235 | 0.0005 | 0.241 |
| 31 | 2.98 | 0.1062 | 0.3315 | 0.6668 | 0.0006 | 0.479 |
| 32 | 3.01 | 0.2236 | 0.6851 | 1.3744 | 0.0007 | 0.232 |
| 33 | 3.06 | 0.1085 | 0.3402 | 0.6848 | 0.0008 | 0.467 |
| 34 | 3.14 | 0.1665 | 0.5156 | 1.0357 | 0.0009 | 0.308 |
| 35 | 3.17 | 0.1028 | 0.3252 | 0.6550 | 0.0007 | 0.488 |
| 36 | 3.21 | 0.1227 | 0.3842 | 0.7727 | 0.0009 | 0.413 |
| 37 | 3.26 | 0.1810 | 0.5572 | 1.1183 | 0.0012 | 0.285 |
| 38 | 3.28 | 0.1282 | 0.3999 | 0.8040 | 0.0015 | 0.397 |
| 39 | 3.37 | 0.1548 | 0.4786 | 0.9615 | 0.0014 | 0.332 |
| 40 | 3.39 | 0.1064 | 0.3398 | 0.6850 | 0.0009 | 0.467 |
| 41 | 3.44 | 0.1543 | 0.4824 | 0.9702 | 0.0014 | 0.329 |
| 42 | 3.46 | 0.1470 | 0.4621 | 0.9302 | 0.0016 | 0.343 |
| 43 | 3.56 | 0.1341 | 0.4209 | 0.8471 | 0.0011 | 0.377 |
| 44 | 3.58 | 0.1587 | 0.4953 | 0.9959 | 0.0008 | 0.321 |
| 45 | 3.66 | 0.1401 | 0.4433 | 0.8936 | 0.0015 | 0.358 |
| 46 | 3.67 | 0.1334 | 0.4217 | 0.8496 | 0.0012 | 0.376 |
| 47 | 3.74 | 0.1405 | 0.4425 | 0.8913 | 0.0020 | 0.358 |
| 48 | 3.78 | 0.1650 | 0.5160 | 1.0381 | 0.0016 | 0.307 |
| 49 | 3.82 | 0.1902 | 0.5914 | 1.1887 | 0.0010 | 0.269 |
| 50 | 3.92 | 0.1348 | 0.4222 | 0.8494 | 0.0006 | 0.377 |
| 51 | 3.93 | 0.1599 | 0.4934 | 0.9912 | 0.0009 | 0.322 |
| 52 | 3.96 | 0.1389 | 0.4335 | 0.8719 | 0.0008 | 0.366 |
| 53 | 3.98 | 0.1391 | 0.4334 | 0.8714 | 0.0015 | 0.366 |
| 54 | 4.01 | 0.1844 | 0.5739 | 1.1538 | 0.0012 | 0.277 |
| 55 | 4.11 | 0.1346 | 0.4148 | 0.8331 | 0.0015 | 0.382 |
| 56 | 4.14 | 0.0962 | 0.3053 | 0.6155 | 0.0013 | 0.519 |
| 57 | 4.23 | 0.1473 | 0.4546 | 0.9132 | 0.0031 | 0.348 |
| 58 | 4.25 | 0.1018 | 0.3216 | 0.6481 | 0.0020 | 0.492 |
| 59 | 4.26 | 0.1198 | 0.3722 | 0.7484 | 0.0019 | 0.425 |
| 60 | 4.30 | 0.1306 | 0.4012 | 0.8060 | 0.0024 | 0.394 |
| 61 | 4.37 | 0.1130 | 0.3529 | 0.7102 | 0.0015 | 0.449 |
| 62 | 4.42 | 0.1150 | 0.3565 | 0.7169 | 0.0020 | 0.444 |
| 63 | 4.50 | 0.1543 | 0.4692 | 0.9414 | 0.0029 | 0.337 |
| 64 | 4.56 | 0.1140 | 0.3538 | 0.7112 | 0.0003 | 0.450 |
| 65 | 4.64 | 0.1307 | 0.3982 | 0.7994 | 0.0080 | 0.392 |
| 66 | 4.65 | 0.1252 | 0.3861 | 0.7762 | 0.0035 | 0.409 |
| 67 | 4.72 | 0.1597 | 0.4961 | 0.9981 | 0.0008 | 0.320 |
| 68 | 4.77 | 0.1256 | 0.3903 | 0.7860 | 0.0016 | 0.406 |
| 69 | 4.82 | 0.1606 | 0.4887 | 0.9805 | 0.0014 | 0.325 |
| 70 | 4.87 | 0.2209 | 0.6682 | 1.3397 | 0.0018 | 0.238 |
| 71 | 4.94 | 0.2093 | 0.6443 | 1.2963 | 0.0015 | 0.246 |
| 72 | 5.03 | 0.1815 | 0.5555 | 1.1159 | 0.0015 | 0.286 |
| 73 | 5.06 | 0.1364 | 0.4148 | 0.8329 | 0.0022 | 0.382 |
| 74 | 5.14 | 0.1786 | 0.5458 | 1.0969 | 0.0010 | 0.291 |
| 75 | 5.21 | 0.1749 | 0.5340 | 1.0724 | 0.0023 | 0.297 |
| 76 | 5.26 | 0.1783 | 0.5390 | 1.0825 | 0.0029 | 0.294 |
| 77 | 5.34 | 0.1859 | 0.5779 | 1.1662 | 0.0019 | 0.274 |
| 78 | 5.39 | 0.1979 | 0.6172 | 1.2469 | 0.0010 | 0.257 |
| 79 | 5.49 | 0.1610 | 0.4931 | 0.9929 | 0.0020 | 0.321 |
| 80 | 5.52 | 0.1517 | 0.4725 | 0.9555 | 0.0006 | 0.336 |
| 81 | 5.57 | 0.2298 | 0.7016 | 1.4112 | 0.0014 | 0.226 |
| 82 | 5.75 | 0.2441 | 0.7613 | 1.5379 | 0.0020 | 0.209 |
| 83 | 5.81 | 0.2805 | 0.8454 | 1.6980 | 0.0008 | 0.188 |
| 84 | 5.97 | 0.2098 | 0.6458 | 1.3033 | 0.0004 | 0.246 |
| 85 | 6.08 | 0.3862 | 1.2037 | 2.4334 | 0.0013 | 0.132 |
| 86 | 6.15 | 0.2301 | 0.7221 | 1.4637 | 0.0039 | 0.219 |
| 87 | 6.17 | 0.2892 | 0.8976 | 1.8144 | 0.0010 | 0.177 |
| 88 | 6.34 | 0.1968 | 0.6147 | 1.2448 | 0.0009 | 0.259 |
| 89 | 6.38 | 0.1848 | 0.5966 | 1.2158 | 0.0005 | 0.267 |
| 90 | 6.41 | 0.1954 | 0.6149 | 1.2479 | 0.0009 | 0.258 |
| 91 | 6.45 | 0.1779 | 0.5566 | 1.1288 | 0.0003 | 0.286 |
| 92 | 6.53 | 0.1797 | 0.5423 | 1.0935 | 0.0003 | 0.293 |
| 93 | 6.59 | 0.2064 | 0.6369 | 1.2888 | 0.0006 | 0.250 |
| 94 | 6.66 | 0.2344 | 0.7237 | 1.4622 | 0.0008 | 0.220 |
| 95 | 6.80 | 0.2198 | 0.7003 | 1.4246 | 0.0015 | 0.227 |
| 96 | 6.85 | 0.2037 | 0.6086 | 1.2255 | 0.0005 | 0.261 |
| 97 | 6.88 | 0.3082 | 0.9433 | 1.9040 | 0.0014 | 0.168 |
| 98 | 7.00 | 0.3490 | 1.0516 | 2.1175 | 0.0024 | 0.151 |
| 99 | 7.11 | 0.3020 | 0.9239 | 1.8643 | 0.0022 | 0.172 |
| 100 | 7.16 | 0.3596 | 1.0961 | 2.2148 | 0.0016 | 0.145 |
| 101 | 7.19 | 0.1676 | 0.5055 | 1.0278 | 0.0006 | 0.314 |
| 102 | 7.25 | 0.2163 | 0.6546 | 1.3269 | 0.0006 | 0.243 |
| 103 | 7.36 | 0.3123 | 0.9542 | 1.9355 | 0.0024 | 0.166 |
| 104 | 7.56 | 0.3286 | 0.9824 | 1.9888 | 0.0000 | 0.162 |
| 105 | 7.69 | 0.2680 | 0.8145 | 1.6615 | 0.0026 | 0.195 |
| 106 | 7.87 | 0.3652 | 1.0757 | 2.1731 | 0.0007 | 0.148 |
| 107 | 8.20 | 0.2157 | 0.6423 | 1.3205 | 0.0008 | 0.247 |
| 108 | 8.46 | 0.2513 | 0.7377 | 1.4996 | 0.0188 | 0.210 |
| 109 | 10.51 | 0.1002 | 0.2516 | 0.4976 | 0.0222 | 0.581 |
| 110 | 10.83 | 0.1025 | 0.2598 | 0.5137 | 0.0473 | 0.518 |
| 111 | 11.05 | 0.3137 | 0.9089 | 1.8202 | 0.0071 | 0.174 |
| 112 | 11.23 | 0.2658 | 0.7558 | 1.5110 | 0.0092 | 0.208 |
| 113 | 11.36 | 0.2372 | 0.6456 | 1.2837 | 0.0124 | 0.242 |
| 114 | 11.41 | 0.1967 | 0.5318 | 1.0568 | 0.0126 | 0.292 |
| 115 | 11.45 | 0.3259 | 0.9173 | 1.8270 | 0.0055 | 0.172 |
| 116 | 11.66 | 0.2550 | 0.6483 | 1.2763 | 0.0075 | 0.243 |
| 117 | 11.73 | 0.3056 | 0.7901 | 1.5601 | 0.0010 | 0.201 |
| 118 | 11.76 | 0.2049 | 0.4851 | 0.9466 | 0.0159 | 0.318 |
| 119 | 11.80 | 0.1768 | 0.4527 | 0.8935 | 0.0075 | 0.346 |
| 120 | 11.94 | 0.2962 | 0.7706 | 1.5206 | 0.0004 | 0.206 |
| 121 | 11.97 | 0.2855 | 0.7972 | 1.5860 | 0.0043 | 0.199 |
| 122 | 12.08 | 0.2565 | 0.6198 | 1.2121 | 0.0077 | 0.254 |
| 123 | 12.12 | 0.2258 | 0.4874 | 0.9371 | 0.0200 | 0.314 |
| 124 | 12.17 | 0.1673 | 0.3791 | 0.7350 | 0.0076 | 0.412 |
| 125 | 12.23 | 0.2282 | 0.5918 | 1.1676 | 0.0018 | 0.268 |
| 126 | 12.54 | 0.1762 | 0.3879 | 0.7479 | 0.0052 | 0.405 |
| 127 | 12.65 | 0.3098 | 0.7988 | 1.5725 | 0.0000 | 0.199 |
| 128 | 12.79 | 0.2212 | 0.5148 | 1.0017 | 0.0105 | 0.303 |
| 129 | 12.97 | 0.2424 | 0.6194 | 1.2300 | 0.0127 | 0.252 |
| 130 | 13.04 | 0.1591 | 0.3501 | 0.6762 | 0.0099 | 0.442 |
| 131 | 13.36 | 0.3599 | 0.7921 | 1.5261 | 0.0267 | 0.194 |
| 132 | 13.52 | 0.2747 | 0.6451 | 1.2564 | 0.0000 | 0.247 |
| 133 | 13.56 | 0.1749 | 0.4125 | 0.8053 | 0.0096 | 0.377 |
| 134 | 13.69 | 0.1778 | 0.4600 | 0.9152 | 0.0063 | 0.341 |
| 135 | 13.85 | 0.1722 | 0.4601 | 0.9191 | 0.0030 | 0.344 |
| 136 | 13.91 | 0.1130 | 0.2893 | 0.5755 | 0.0105 | 0.531 |
| 137 | 13.98 | 0.1096 | 0.2913 | 0.5877 | 0.0045 | 0.538 |
| 138 | 14.07 | 0.1042 | 0.2779 | 0.5668 | 0.0058 | 0.561 |
| 139 | 14.18 | 0.1194 | 0.3233 | 0.6512 | 0.0107 | 0.476 |
| 140 | 14.32 | 0.0889 | 0.2791 | 0.5911 | 0.0056 | 0.559 |
| 141 | 14.34 | 0.2655 | 0.6754 | 1.3435 | 0.0069 | 0.233 |
| 142 | 14.60 | 0.1056 | 0.3280 | 0.6938 | 0.0116 | 0.469 |
| 143 | 14.78 | 0.1631 | 0.4590 | 0.9353 | 0.0063 | 0.342 |
| 144 | 15.16 | 0.1851 | 0.5107 | 1.0464 | 0.0331 | 0.293 |
| 145 | 21.32 | 0.2540 | 0.6183 | 1.2065 | 0.1288 | 0.213 |
| 146 | 21.49 | 0.3627 | 0.7785 | 1.4824 | 0.0137 | 0.201 |
| 147 | 21.67 | 0.2829 | 0.6227 | 1.1927 | 0.0414 | 0.240 |
| 148 | 21.73 | 0.2597 | 0.5958 | 1.1494 | 0.0051 | 0.265 |
| 149 | 21.89 | 0.3632 | 0.8917 | 1.7405 | 0.0193 | 0.175 |
| 150 | 22.05 | 0.1692 | 0.3714 | 0.7111 | 0.0000 | 0.429 |
| 151 | 22.20 | 0.2678 | 0.6321 | 1.2253 | 0.0249 | 0.242 |
| 152 | 22.30 | 0.2296 | 0.4597 | 0.8623 | 0.0195 | 0.332 |
| 153 | 22.39 | 0.1593 | 0.3213 | 0.6047 | 0.0177 | 0.470 |
| 154 | 22.40 | 0.3792 | 0.7366 | 1.3719 | 0.0250 | 0.209 |
| 155 | 22.52 | 0.2766 | 0.6014 | 1.1456 | 0.0231 | 0.255 |
| 156 | 22.73 | 0.1283 | 0.3040 | 0.5903 | 0.0189 | 0.493 |
| 157 | 22.85 | 0.0487 | 0.1450 | 0.2930 | 0.0213 | 0.957 |
| 158 | 22.86 | 0.1528 | 0.3766 | 0.7330 | 0.0081 | 0.414 |
| 159 | 23.01 | 0.0710 | 0.1772 | 0.3457 | 0.0101 | 0.850 |
| 160 | 23.10 | 0.0901 | 0.2314 | 0.4547 | 0.0202 | 0.632 |
| 161 | 23.17 | 0.0620 | 0.1639 | 0.3229 | 0.0074 | 0.929 |
| 162 | 23.33 | 0.0789 | 0.2251 | 0.4485 | 0.0173 | 0.656 |
| 163 | 23.44 | 0.0889 | 0.2246 | 0.4383 | 0.0131 | 0.669 |
| 164 | 23.74 | 0.0873 | 0.2375 | 0.4685 | 0.0136 | 0.634 |
| 165 | 23.95 | 0.1130 | 0.2845 | 0.5534 | 0.0079 | 0.544 |
| 166 | 24.01 | 0.1749 | 0.4538 | 0.8865 | 0.0073 | 0.345 |
| 167 | 24.14 | 0.0991 | 0.2448 | 0.4742 | 0.0070 | 0.632 |
| 168 | 24.22 | 0.0664 | 0.1592 | 0.3064 | 0.0052 | 0.968 |
| 169 | 24.27 | 0.0730 | 0.1801 | 0.3481 | 0.0050 | 0.860 |
| 170 | 24.52 | 0.0795 | 0.1995 | 0.3866 | 0.0302 | 0.693 |
| 171 | 24.61 | 0.1346 | 0.3342 | 0.6468 | 0.0111 | 0.461 |
| 172 | 24.69 | 0.0687 | 0.1654 | 0.3180 | 0.0066 | 0.925 |
| 173 | 24.71 | 0.1352 | 0.3416 | 0.6633 | 0.0127 | 0.449 |
| 174 | 24.77 | 0.1256 | 0.3160 | 0.6122 | 0.0224 | 0.470 |
| 175 | 24.86 | 0.0615 | 0.1459 | 0.2794 | 0.0354 | 0.878 |
| 176 | 24.92 | 0.0609 | 0.1476 | 0.2839 | 0.0117 | 0.999 |
| 177 | 25.02 | 0.0654 | 0.1535 | 0.2937 | 0.0353 | 0.843 |
| 178 | 25.10 | 0.0888 | 0.2263 | 0.4398 | 0.0425 | 0.592 |
| 179 | 25.22 | 0.0870 | 0.2019 | 0.3851 | 0.0000 | 0.788 |
| 180 | 25.26 | 0.0888 | 0.2168 | 0.4177 | 0.0141 | 0.689 |

Over the whole mesh at 300 K, with the branches numbered by frequency and the means weighted by heat capacity:

| Branch | Mean THz | Heat capacity (kJ/(m³ K)) | Mean speed (km/s) | Mean width (THz) | Particle conductivity (mW/(m K)) |
| --- | --- | --- | --- | --- | --- |
| 1 | 0.51 | 8.5 | 2.008 | overdamped | 0.5 |
| 2 | 0.73 | 14.8 | 1.625 | overdamped | 2.3 |
| 3 | 1.07 | 15.4 | 1.049 | overdamped | 0.8 |
| 4 | 1.23 | 15.6 | 0.876 | overdamped | 0.9 |
| 5 | 1.34 | 15.6 | 0.724 | overdamped | 0.4 |
| 6 | 1.44 | 15.6 | 0.669 | overdamped | 0.4 |
| 7 | 1.53 | 15.6 | 0.715 | overdamped | 0.4 |
| 8 | 1.62 | 15.6 | 0.594 | 1.3435 | 0.5 |
| 9 | 1.70 | 15.6 | 0.563 | 1.1122 | 0.3 |
| 10 | 1.76 | 15.6 | 0.400 | 1.0762 | 0.2 |
| 11 | 1.84 | 15.6 | 0.377 | 1.0898 | 0.2 |
| 12 | 1.91 | 15.5 | 0.383 | 1.1664 | 0.2 |
| 13 | 1.98 | 15.5 | 0.413 | 0.7971 | 0.3 |
| 14 | 2.05 | 15.5 | 0.469 | 0.7911 | 0.5 |
| 15 | 2.12 | 15.5 | 0.388 | 0.6420 | 0.3 |
| 16 | 2.18 | 15.5 | 0.394 | 0.6266 | 0.3 |
| 17 | 2.24 | 15.5 | 0.311 | 0.5846 | 0.2 |
| 18 | 2.28 | 15.5 | 0.323 | 0.5229 | 0.2 |
| 19 | 2.33 | 15.5 | 0.334 | 0.5304 | 0.2 |
| 20 | 2.39 | 15.5 | 0.339 | 0.4774 | 0.3 |
| 21 | 2.43 | 15.5 | 0.344 | 0.5056 | 0.3 |
| 22 | 2.48 | 15.5 | 0.330 | 0.5036 | 0.3 |
| 23 | 2.53 | 15.5 | 0.302 | 0.4384 | 0.2 |
| 24 | 2.58 | 15.4 | 0.312 | 0.4503 | 0.2 |
| 25 | 2.63 | 15.4 | 0.297 | 0.4220 | 0.2 |
| 26 | 2.68 | 15.4 | 0.349 | 0.4167 | 0.3 |
| 27 | 2.74 | 15.4 | 0.308 | 0.4295 | 0.2 |
| 28 | 2.78 | 15.4 | 0.319 | 0.4107 | 0.3 |
| 29 | 2.84 | 15.4 | 0.291 | 0.4357 | 0.2 |
| 30 | 2.88 | 15.4 | 0.300 | 0.4539 | 0.2 |
| 31 | 2.93 | 15.4 | 0.287 | 0.4761 | 0.2 |
| 32 | 2.97 | 15.4 | 0.269 | 0.4829 | 0.2 |
| 33 | 3.02 | 15.4 | 0.265 | 0.4420 | 0.2 |
| 34 | 3.08 | 15.4 | 0.295 | 0.4535 | 0.2 |
| 35 | 3.12 | 15.3 | 0.260 | 0.4237 | 0.2 |
| 36 | 3.17 | 15.3 | 0.244 | 0.4127 | 0.2 |
| 37 | 3.22 | 15.3 | 0.269 | 0.4524 | 0.2 |
| 38 | 3.27 | 15.3 | 0.271 | 0.4324 | 0.2 |
| 39 | 3.33 | 15.3 | 0.328 | 0.4664 | 0.3 |
| 40 | 3.37 | 15.3 | 0.273 | 0.4389 | 0.2 |
| 41 | 3.42 | 15.3 | 0.340 | 0.4757 | 0.2 |
| 42 | 3.46 | 15.3 | 0.282 | 0.4653 | 0.2 |
| 43 | 3.52 | 15.3 | 0.277 | 0.4552 | 0.2 |
| 44 | 3.58 | 15.2 | 0.295 | 0.4430 | 0.2 |
| 45 | 3.63 | 15.2 | 0.317 | 0.4315 | 0.2 |
| 46 | 3.68 | 15.2 | 0.259 | 0.4221 | 0.2 |
| 47 | 3.73 | 15.2 | 0.330 | 0.4482 | 0.3 |
| 48 | 3.78 | 15.2 | 0.311 | 0.4983 | 0.2 |
| 49 | 3.83 | 15.2 | 0.249 | 0.4510 | 0.1 |
| 50 | 3.89 | 15.2 | 0.246 | 0.4818 | 0.1 |
| 51 | 3.94 | 15.2 | 0.263 | 0.4568 | 0.2 |
| 52 | 3.99 | 15.1 | 0.233 | 0.4431 | 0.1 |
| 53 | 4.03 | 15.1 | 0.236 | 0.4767 | 0.1 |
| 54 | 4.08 | 15.1 | 0.264 | 0.4719 | 0.1 |
| 55 | 4.13 | 15.1 | 0.220 | 0.4585 | 0.1 |
| 56 | 4.18 | 15.1 | 0.314 | 0.4359 | 0.2 |
| 57 | 4.23 | 15.1 | 0.275 | 0.4259 | 0.2 |
| 58 | 4.28 | 15.1 | 0.257 | 0.4220 | 0.2 |
| 59 | 4.33 | 15.1 | 0.247 | 0.4391 | 0.2 |
| 60 | 4.38 | 15.0 | 0.243 | 0.4408 | 0.1 |
| 61 | 4.42 | 15.0 | 0.233 | 0.4535 | 0.1 |
| 62 | 4.48 | 15.0 | 0.255 | 0.4021 | 0.2 |
| 63 | 4.53 | 15.0 | 0.261 | 0.4095 | 0.2 |
| 64 | 4.59 | 15.0 | 0.205 | 0.4159 | 0.1 |
| 65 | 4.64 | 15.0 | 0.220 | 0.3995 | 0.1 |
| 66 | 4.70 | 15.0 | 0.218 | 0.3906 | 0.1 |
| 67 | 4.75 | 14.9 | 0.230 | 0.4209 | 0.1 |
| 68 | 4.81 | 14.9 | 0.223 | 0.4324 | 0.1 |
| 69 | 4.87 | 14.9 | 0.261 | 0.4457 | 0.2 |
| 70 | 4.93 | 14.9 | 0.262 | 0.4780 | 0.2 |
| 71 | 4.98 | 14.9 | 0.279 | 0.4877 | 0.2 |
| 72 | 5.05 | 14.8 | 0.238 | 0.5314 | 0.1 |
| 73 | 5.11 | 14.8 | 0.259 | 0.5122 | 0.1 |
| 74 | 5.19 | 14.8 | 0.260 | 0.5396 | 0.1 |
| 75 | 5.26 | 14.8 | 0.320 | 0.4980 | 0.2 |
| 76 | 5.32 | 14.8 | 0.284 | 0.5003 | 0.2 |
| 77 | 5.37 | 14.7 | 0.298 | 0.5045 | 0.2 |
| 78 | 5.46 | 14.7 | 0.249 | 0.5183 | 0.1 |
| 79 | 5.52 | 14.7 | 0.221 | 0.5649 | 0.1 |
| 80 | 5.58 | 14.7 | 0.212 | 0.5438 | 0.1 |
| 81 | 5.64 | 14.6 | 0.230 | 0.5716 | 0.1 |
| 82 | 5.74 | 14.6 | 0.255 | 0.7060 | 0.1 |
| 83 | 5.81 | 14.6 | 0.279 | 0.7854 | 0.1 |
| 84 | 5.92 | 14.5 | 0.305 | 0.7978 | 0.1 |
| 85 | 6.01 | 14.5 | 0.255 | 0.7735 | 0.1 |
| 86 | 6.09 | 14.5 | 0.271 | 0.7488 | 0.1 |
| 87 | 6.15 | 14.5 | 0.252 | 0.6883 | 0.1 |
| 88 | 6.23 | 14.4 | 0.263 | 0.6598 | 0.1 |
| 89 | 6.30 | 14.4 | 0.327 | 0.6711 | 0.2 |
| 90 | 6.37 | 14.4 | 0.249 | 0.7292 | 0.1 |
| 91 | 6.45 | 14.3 | 0.316 | 0.6738 | 0.1 |
| 92 | 6.57 | 14.3 | 0.302 | 0.6857 | 0.1 |
| 93 | 6.65 | 14.3 | 0.291 | 0.6942 | 0.1 |
| 94 | 6.72 | 14.2 | 0.284 | 0.6917 | 0.1 |
| 95 | 6.78 | 14.2 | 0.213 | 0.7262 | 0.1 |
| 96 | 6.89 | 14.2 | 0.280 | 0.7017 | 0.1 |
| 97 | 6.97 | 14.1 | 0.299 | 0.8313 | 0.1 |
| 98 | 7.05 | 14.1 | 0.273 | 0.7996 | 0.1 |
| 99 | 7.10 | 14.1 | 0.274 | 0.8490 | 0.1 |
| 100 | 7.19 | 14.1 | 0.237 | 0.8580 | 0.1 |
| 101 | 7.27 | 14.0 | 0.296 | 0.7983 | 0.1 |
| 102 | 7.34 | 14.0 | 0.261 | 0.9182 | 0.1 |
| 103 | 7.46 | 13.9 | 0.274 | 0.8181 | 0.1 |
| 104 | 7.65 | 13.9 | 0.206 | 0.9540 | 0.0 |
| 105 | 7.89 | 13.7 | 0.453 | 1.0044 | 0.2 |
| 106 | 8.09 | 13.7 | 0.515 | 0.7553 | 0.3 |
| 107 | 8.31 | 13.6 | 0.260 | 0.7278 | 0.1 |
| 108 | 8.45 | 13.5 | 0.184 | 0.6882 | 0.1 |
| 109 | 10.51 | 12.4 | 0.088 | 0.2848 | 0.0 |
| 110 | 10.83 | 12.3 | 0.053 | 0.3011 | 0.0 |
| 111 | 11.08 | 12.1 | 0.186 | 0.9407 | 0.0 |
| 112 | 11.20 | 12.1 | 0.149 | 0.7303 | 0.0 |
| 113 | 11.33 | 12.0 | 0.147 | 0.7505 | 0.0 |
| 114 | 11.38 | 12.0 | 0.130 | 0.7793 | 0.0 |
| 115 | 11.45 | 11.9 | 0.184 | 0.8101 | 0.0 |
| 116 | 11.61 | 11.8 | 0.194 | 0.5676 | 0.1 |
| 117 | 11.68 | 11.8 | 0.196 | 0.8232 | 0.0 |
| 118 | 11.76 | 11.8 | 0.175 | 0.5362 | 0.0 |
| 119 | 11.81 | 11.7 | 0.173 | 0.4764 | 0.0 |
| 120 | 11.89 | 11.7 | 0.123 | 0.4574 | 0.0 |
| 121 | 11.98 | 11.6 | 0.184 | 0.6657 | 0.0 |
| 122 | 12.07 | 11.6 | 0.140 | 0.6952 | 0.0 |
| 123 | 12.12 | 11.6 | 0.128 | 0.6698 | 0.0 |
| 124 | 12.16 | 11.5 | 0.163 | 0.6010 | 0.0 |
| 125 | 12.29 | 11.5 | 0.281 | 0.4817 | 0.1 |
| 126 | 12.54 | 11.3 | 0.248 | 0.4423 | 0.1 |
| 127 | 12.74 | 11.2 | 0.153 | 0.6937 | 0.0 |
| 128 | 12.79 | 11.2 | 0.107 | 0.5070 | 0.0 |
| 129 | 12.97 | 11.1 | 0.176 | 0.5102 | 0.0 |
| 130 | 13.07 | 11.0 | 0.121 | 0.3877 | 0.0 |
| 131 | 13.38 | 10.8 | 0.204 | 1.0036 | 0.0 |
| 132 | 13.56 | 10.7 | 0.147 | 0.8053 | 0.0 |
| 133 | 13.76 | 10.6 | 0.303 | 0.3505 | 0.2 |
| 134 | 13.85 | 10.6 | 0.409 | 0.4671 | 0.3 |
| 135 | 13.95 | 10.5 | 0.278 | 0.3758 | 0.1 |
| 136 | 14.03 | 10.5 | 0.315 | 0.4647 | 0.2 |
| 137 | 14.12 | 10.4 | 0.290 | 0.3072 | 0.2 |
| 138 | 14.19 | 10.4 | 0.295 | 0.3366 | 0.2 |
| 139 | 14.27 | 10.3 | 0.432 | 0.3980 | 0.5 |
| 140 | 14.40 | 10.3 | 0.340 | 0.4000 | 0.2 |
| 141 | 14.51 | 10.2 | 0.495 | 0.4390 | 0.6 |
| 142 | 14.68 | 10.1 | 0.459 | 0.3825 | 0.6 |
| 143 | 14.86 | 10.0 | 0.450 | 0.3415 | 0.5 |
| 144 | 15.19 | 9.8 | 0.305 | 0.5759 | 0.1 |
| 145 | 21.33 | 6.4 | 0.176 | 0.6500 | 0.0 |
| 146 | 21.54 | 6.3 | 0.299 | 0.8066 | 0.0 |
| 147 | 21.65 | 6.3 | 0.219 | 0.6247 | 0.0 |
| 148 | 21.79 | 6.2 | 0.245 | 0.5800 | 0.0 |
| 149 | 21.91 | 6.1 | 0.334 | 0.6120 | 0.1 |
| 150 | 22.10 | 6.1 | 0.181 | 0.5750 | 0.0 |
| 151 | 22.21 | 6.0 | 0.201 | 0.5687 | 0.0 |
| 152 | 22.32 | 6.0 | 0.323 | 0.6018 | 0.1 |
| 153 | 22.40 | 5.9 | 0.257 | 0.5315 | 0.1 |
| 154 | 22.48 | 5.9 | 0.299 | 0.4903 | 0.1 |
| 155 | 22.57 | 5.8 | 0.381 | 0.4662 | 0.2 |
| 156 | 22.69 | 5.8 | 0.375 | 0.4560 | 0.1 |
| 157 | 22.79 | 5.7 | 0.277 | 0.3054 | 0.1 |
| 158 | 22.91 | 5.7 | 0.354 | 0.2264 | 0.2 |
| 159 | 23.03 | 5.6 | 0.309 | 0.2031 | 0.2 |
| 160 | 23.12 | 5.6 | 0.288 | 0.2042 | 0.2 |
| 161 | 23.25 | 5.5 | 0.650 | 0.2718 | 0.7 |
| 162 | 23.39 | 5.5 | 0.489 | 0.2538 | 0.4 |
| 163 | 23.52 | 5.4 | 0.679 | 0.3028 | 0.7 |
| 164 | 23.68 | 5.3 | 0.610 | 0.2758 | 0.6 |
| 165 | 23.81 | 5.3 | 0.620 | 0.2595 | 0.5 |
| 166 | 23.90 | 5.2 | 0.657 | 0.2828 | 0.6 |
| 167 | 24.08 | 5.2 | 0.600 | 0.2563 | 0.5 |
| 168 | 24.22 | 5.1 | 0.556 | 0.2122 | 0.6 |
| 169 | 24.43 | 5.0 | 0.338 | 0.2154 | 0.2 |
| 170 | 24.53 | 5.0 | 0.340 | 0.2377 | 0.2 |
| 171 | 24.63 | 4.9 | 0.170 | 0.3910 | 0.0 |
| 172 | 24.73 | 4.9 | 0.186 | 0.2579 | 0.0 |
| 173 | 24.79 | 4.9 | 0.208 | 0.2948 | 0.1 |
| 174 | 24.85 | 4.8 | 0.157 | 0.2310 | 0.0 |
| 175 | 24.90 | 4.8 | 0.178 | 0.2418 | 0.1 |
| 176 | 24.95 | 4.8 | 0.125 | 0.2483 | 0.0 |
| 177 | 25.01 | 4.8 | 0.180 | 0.2606 | 0.0 |
| 178 | 25.10 | 4.7 | 0.269 | 0.2436 | 0.1 |
| 179 | 25.30 | 4.6 | 0.160 | 0.2814 | 0.0 |
| 180 | 25.45 | 4.6 | 0.361 | 0.2575 | 0.2 |

The heat capacity comes to 2.21 MJ/(m³ K), and the last column to 0.0346 W/(m K). The mean mode moves at 0.32 km/s. Weighted by the particle conductivity, the median speed is 0.56 km/s, the median lifetime 0.36 ps and the median mean free path 0.18 nm.

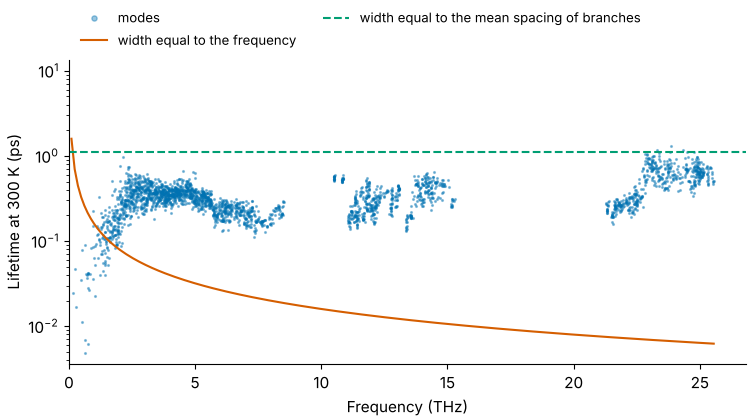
The lifetimes at 300 K of 2,500 modes of F2, picked at random from the mesh's distinct wave vectors. Modes below the dashed line overlap their neighbours, as do some above it where branches crowd. Below the solid line a mode would hardly oscillate, and 63 of those drawn lie there.

#### The conductivity

Conductivities are in W/(m K). x, y and z are the Cartesian axes in which the conventional cell's unit vectors are a = (1.000, −0.003, −0.007), b = (0.252, 0.968, 0.002), c = (0.225, −0.053, 0.973).

| T (K) | xx | yy | zz | yz | xz | xy | Mean as particles | Mean between branches | Mean in total | Width ÷ frequency, capped at 100%, mean by heat capacity |
| --- | --- | --- | --- | --- | --- | --- | --- | --- | --- | --- |
| 50 | 0.261 | 0.299 | 0.291 | −0.036 | 0.032 | −0.051 | 0.079 | 0.204 | 0.283 | 8.5% |
| 100 | 0.369 | 0.467 | 0.452 | −0.043 | 0.027 | −0.071 | 0.059 | 0.371 | 0.430 | 9.5% |
| 150 | 0.427 | 0.547 | 0.536 | −0.035 | 0.024 | −0.083 | 0.047 | 0.457 | 0.503 | 11.3% |
| 200 | 0.468 | 0.602 | 0.595 | −0.026 | 0.023 | −0.091 | 0.041 | 0.514 | 0.555 | 12.9% |
| 300 | 0.525 | 0.680 | 0.684 | −0.009 | 0.021 | −0.106 | 0.035 | 0.595 | 0.630 | 16.0% |
| 400 | 0.560 | 0.732 | 0.746 | 0.004 | 0.020 | −0.118 | 0.030 | 0.649 | 0.679 | 18.7% |
| 500 | 0.582 | 0.768 | 0.792 | 0.016 | 0.019 | −0.128 | 0.026 | 0.688 | 0.714 | 21.4% |
| 600 | 0.596 | 0.795 | 0.828 | 0.026 | 0.019 | −0.136 | 0.023 | 0.716 | 0.739 | 23.9% |
| 750 | 0.609 | 0.824 | 0.869 | 0.039 | 0.019 | −0.147 | 0.019 | 0.748 | 0.767 | 27.8% |
| 900 | 0.617 | 0.846 | 0.900 | 0.050 | 0.019 | −0.156 | 0.017 | 0.771 | 0.788 | 31.5% |

At 300 K the principal values are 0.470, 0.679 and 0.740, and the terms between branches give 95% of the mean. From 300 to 600 K the mean goes as T to the power 0.23, where particles with a classical heat capacity would give −1. The value at 50 K hangs on few modes, and is the least sure.

With the heat capacity C, the mean conductivity gives the diffusivity κ/C, which sets how fast a change of temperature spreads, and the effusivity √(κC), which sets how much heat a surface takes up.

| T (K) | κ (W/(m K)) | C (MJ/(m³ K)) | Diffusivity (mm²/s) | Effusivity (W √s/(m² K)) |
| --- | --- | --- | --- | --- |
| 100 | 0.430 | 1.23 | 0.348 | 730 |
| 300 | 0.630 | 2.21 | 0.285 | 1180 |
| 600 | 0.739 | 2.61 | 0.284 | 1390 |

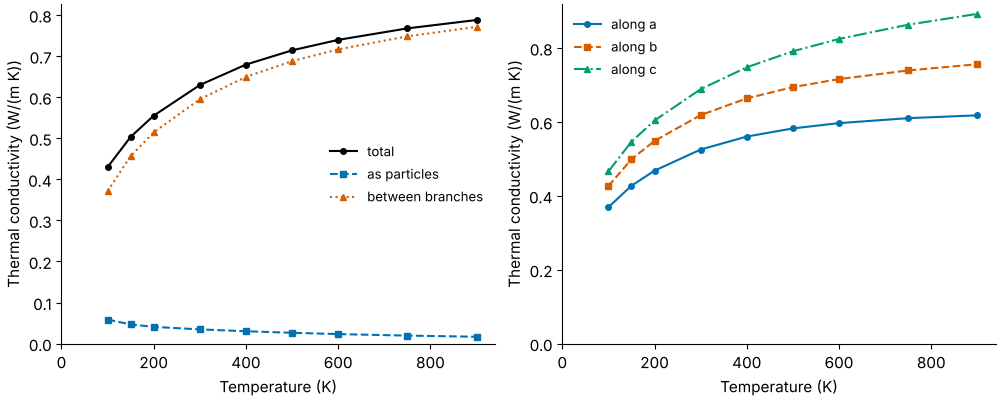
The lattice's thermal conductivity of F2, from the first run (on a mesh, with Lorentzian lines), as the mean over directions with its two parts (left), and in total along the conventional cell's axes (right).

#### Which phonons carry it

| Frequency (THz) | Particle conductivity at 300 K (mW/(m K)) |
| --- | --- |
| 0.00 to 1.28 | 4.5 |
| 1.28 to 2.56 | 5.6 |
| 2.56 to 3.83 | 5.2 |
| 3.83 to 5.11 | 3.5 |
| 5.11 to 6.39 | 2.0 |
| 6.39 to 7.67 | 1.3 |
| 7.67 to 8.94 | 0.7 |
| 8.94 to 10.22 | 0.0 |
| 10.22 to 11.50 | 0.2 |
| 11.50 to 12.78 | 0.6 |
| 12.78 to 14.05 | 0.9 |
| 14.05 to 15.33 | 3.0 |
| 15.33 to 16.61 | 0.0 |
| 16.61 to 17.89 | 0.0 |
| 17.89 to 19.17 | 0.0 |
| 19.17 to 20.44 | 0.0 |
| 20.44 to 21.72 | 0.1 |
| 21.72 to 23.00 | 1.0 |
| 23.00 to 24.28 | 4.8 |
| 24.28 to 25.55 | 1.2 |

| Mean free path up to (nm) | Share of the particle conductivity |
| --- | --- |
| 0.030 | 0.6% |
| 0.060 | 5.4% |
| 0.12 | 28.7% |
| 0.24 | 61.9% |
| 0.48 | 79.5% |
| 0.96 | 92.6% |
| 1.9 | 96.3% |
| 3.9 | 96.3% |

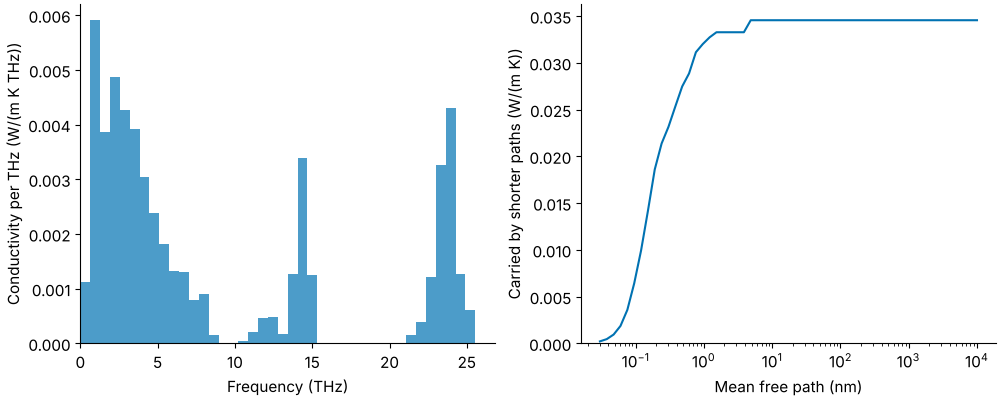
Which phonons of F2 carry the particle part of the conductivity at 300 K, by frequency (left) and accumulated over mean free path (right). Half of it comes from under 4.5 THz, and half from paths shorter than 0.18 nm.

Walls a distance L apart add a rate of about v/L to each mode. This is the mean conductivity with them, taking the terms between branches as unchanged, beside that of an isotopically pure crystal.

| T (K) | Large crystal | L = 10 nm | L = 30 nm | L = 100 nm | L = 1,000 nm | No isotopes |
| --- | --- | --- | --- | --- | --- | --- |
| 100 | 0.430 | 0.424 | 0.427 | 0.429 | 0.430 | 0.430 |
| 300 | 0.630 | 0.628 | 0.629 | 0.629 | 0.630 | 0.630 |
| 600 | 0.739 | 0.739 | 0.739 | 0.739 | 0.739 | 0.740 |

#### Convergence

At 300 K, as means over directions in W/(m K):

| Run | Wave vectors | Range of the constants (Å) | As particles | Between branches | Total |
| --- | --- | --- | --- | --- | --- |
| Main | 72 | 5.32 | 0.035 | 0.595 | 0.630 |
| Coarser mesh | 24 | 5.32 | 0.031 | 0.517 | 0.549 |
| Coarser mesh and shorter range | 24 | 4.36 | 0.031 | 0.524 | 0.554 |

The runs' differences give an error bar on the mean at 300 K. Where the finer mesh gives more, what a mesh misses is taken to go as its spacing.

| Source | Arithmetic | Change (W/(m K)) |
| --- | --- | --- |
| Mesh, carried on to an endless one | (0.630 − 0.549)/(∛(72/24) − 1) | 0.183 |
| Range of the constants | 0.554 − 0.549 | 0.005 |

The root of the sum of their squares is 0.183 W/(m K).

A finite mesh misses the longest sound waves, and relaxation times treat collisions that keep the crystal momentum as if they resisted the flow. Both tend to make the value too low, and leaving out four-phonon scattering and defects makes it too high.

### The polymorph's values

At 300 K the mean is 0.63 ± 0.18 W/(m K). That bar is the mean's alone, and covers the mesh and the range of the third-order constants, but those constants weren't tested against DFT for F2. It doesn't cover the harmonic supercell's size, four-phonon scattering, the shift of frequencies with temperature or defects, which may matter more.

At 300 K F2 conducts 0.525, 0.618 and 0.689 W/(m K) along its conventional axes a, b and c. Half of its particle part comes from mean free paths under 0.18 nm, and grains of 30 nm would bring the mean down to 0.629 W/(m K).

In F2 a coarser mesh changes the value at 300 K by −13%, so it isn't converged to better than that. In F2 the modes' widths at 300 K average 16% of their frequencies, counting none as over 100%, and modes wider than their frequency hold 3.3% of the heat capacity. The theory takes the widths to be small, so the value is far rougher than its bar. With the force constants interpolated between the supercell's own wave vectors, F2 has imaginary modes down to 0.72i THz, which are left out of any sum that meets them. At q = (1/2, 0, 1/2) in the conventional cell's reciprocal axes, interpolation gives 0.72i THz, and a supercell that holds that wave vector gives 0.73i THz. So the structure may distort when cold, and values that hang on the lowest modes are unsure. The potential has no spins, so magnetic order, its heat capacity and its coupling to the lattice are left out. In F2 57% of the rms force at 600 K isn't harmonic, so its values at that temperature and above are rough. For Cd in F2 74% of the rms force isn't harmonic at 300 K, so that element's motion is rough from there. No separate long-range electric term is added to the phonons, so the splitting of longitudinal from transverse optical modes is missing at Γ and rough near it. The values are for a perfect crystal, and assume that the phase survives at each temperature.

These values are the first run's, whose Lorentzian lines overstate the terms between branches. Those of the later run, with no mesh and with damped oscillators, replace them.

## Inelastic neutron scattering of polymorph F2

The phonons here are calculated in the learned interatomic potential that was used for the structure search.

A neutron that creates a phonon loses that phonon's energy, so the scattering at each momentum transfer Q maps the spectrum. For one mode of angular frequency ω and eigenvector e, the strength is |Σ b·exp(−Q·U·Q/2)·(Q·e)/√m|²·(n + 1)·ħ/(2ω). Σ runs over the primitive cell's N atoms, b is the natural element's coherent scattering length in pymatgen's table, U the atom's mean square displacement, m its mass and n the mode's occupation. The dynamical matrix is taken at Q with the atoms' positions in its phases, so e already holds the phase factor through which the atoms interfere. S(Q, E) is the sum of the strengths in an energy bin, averaged over the directions of Q, and divided by N and by the bin's width. Modes under 0.1 THz are left out.

Polymorph F2's values are those of ordering F2-80 (P1, 60 atoms) alone. It stands for 99% of the weight at 300 K, which is its own and that of any other orderings that weren't calculated and are assigned to it. It is periodic, so disorder among the sites isn't included.

### Polymorph F2

The phonons are the learned potential's, from a supercell of 2760 atoms. In each of 40 shells of Q, 0.25 1/Å thick, 100 vectors were drawn at random. The table gives S(Q, E) in thousandths of fm² per meV and atom, averaged over ranges of Q in 1/Å. Empty rows are skipped. Below the optical modes the scattering comes from few of the vectors, and is the least sure. Warming fills the low modes, but its thermal factor also weakens every one-phonon line, so the warm spectrum can lie under the cold one at high energies.

| Energy (meV) | 20 K, Q 0 to 2 | 20 K, Q 2 to 4 | 20 K, Q 4 to 6 | 20 K, Q 6 to 8 | 20 K, Q 8 to 10 | 300 K, Q 2 to 10 |
| --- | --- | --- | --- | --- | --- | --- |
| 0.0 to 2.6 | 4.7 | 29.7 | 85.5 | 126.3 | 201.5 | 397.3 |
| 2.6 to 5.2 | 2.4 | 27.3 | 64.3 | 99.3 | 151.9 | 247.8 |
| 5.2 to 7.9 | 3.3 | 36.5 | 95.7 | 157.0 | 239.1 | 283.0 |
| 7.9 to 10.5 | 3.6 | 35.8 | 97.9 | 166.6 | 247.2 | 242.7 |
| 10.5 to 13.1 | 3.7 | 35.7 | 102.2 | 167.9 | 257.2 | 208.5 |
| 13.1 to 15.7 | 4.1 | 31.4 | 95.0 | 152.9 | 233.0 | 162.4 |
| 15.7 to 18.3 | 5.2 | 30.1 | 91.0 | 149.3 | 225.5 | 139.5 |
| 18.3 to 20.9 | 4.1 | 25.3 | 74.9 | 119.4 | 185.1 | 106.1 |
| 20.9 to 23.6 | 2.8 | 21.5 | 63.8 | 103.0 | 150.7 | 78.9 |
| 23.6 to 26.2 | 2.4 | 21.0 | 56.6 | 94.6 | 130.6 | 65.2 |
| 26.2 to 28.8 | 2.4 | 19.5 | 50.4 | 86.9 | 125.9 | 59.3 |
| 28.8 to 31.4 | 2.3 | 15.8 | 41.1 | 68.5 | 96.3 | 41.8 |
| 31.4 to 34.0 | 0.9 | 5.9 | 16.3 | 25.8 | 36.2 | 14.2 |
| 34.0 to 36.6 | 0.6 | 4.0 | 10.5 | 17.2 | 24.9 | 9.8 |
| 41.9 to 44.5 | 0.3 | 1.8 | 4.4 | 7.7 | 11.0 | 3.7 |
| 44.5 to 47.1 | 1.2 | 7.8 | 19.4 | 34.9 | 48.8 | 16.1 |
| 47.1 to 49.7 | 1.9 | 11.9 | 28.3 | 53.1 | 75.1 | 26.2 |
| 49.7 to 52.3 | 1.3 | 7.8 | 19.5 | 35.1 | 53.0 | 19.6 |
| 52.3 to 55.0 | 1.2 | 5.9 | 14.9 | 25.6 | 37.5 | 12.5 |
| 55.0 to 57.6 | 0.9 | 5.6 | 13.6 | 24.0 | 36.2 | 10.6 |
| 57.6 to 60.2 | 1.2 | 7.8 | 19.1 | 35.7 | 51.3 | 17.5 |
| 60.2 to 62.8 | 0.7 | 3.3 | 8.5 | 15.6 | 23.9 | 7.4 |
| 62.8 to 65.4 | 0.1 | 0.6 | 1.2 | 2.4 | 3.3 | 0.9 |
| 86.4 to 89.0 | 0.1 | 1.3 | 2.7 | 5.4 | 6.2 | 2.0 |
| 89.0 to 91.6 | 0.4 | 4.3 | 9.5 | 18.2 | 24.6 | 7.8 |
| 91.6 to 94.2 | 0.6 | 5.8 | 12.7 | 23.3 | 33.4 | 10.6 |
| 94.2 to 96.8 | 0.5 | 4.7 | 10.3 | 19.4 | 27.2 | 9.6 |
| 96.8 to 99.5 | 0.6 | 4.1 | 8.3 | 16.7 | 22.7 | 7.8 |
| 99.5 to 102.1 | 0.8 | 4.0 | 8.0 | 16.5 | 23.3 | 7.5 |
| 102.1 to 104.7 | 1.5 | 6.1 | 13.9 | 27.5 | 39.1 | 12.7 |
| 104.7 to 107.3 | 0.2 | 1.0 | 2.3 | 4.7 | 6.4 | 1.8 |

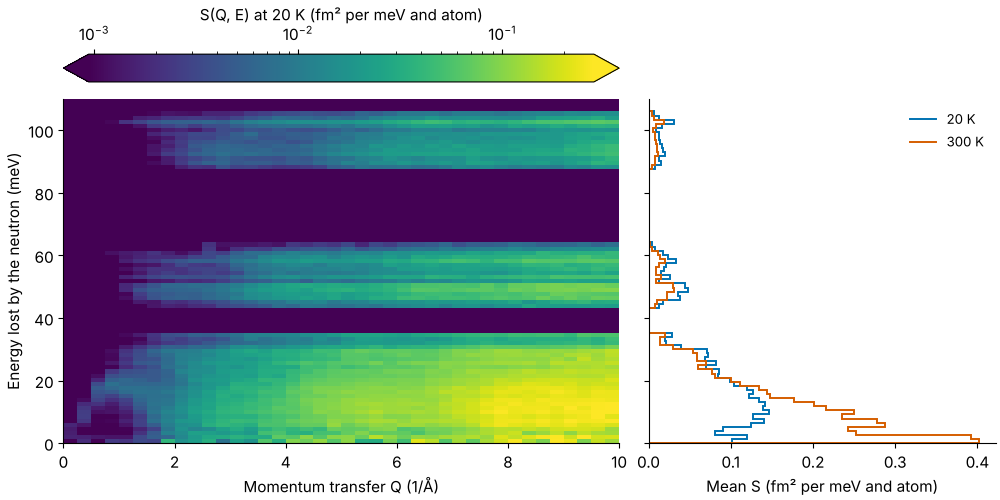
The coherent one-phonon scattering by a powder of F2 at 20 K (left, on a logarithmic scale), and its mean over Q from 2 to 10 1/Å at two temperatures (right). The speckle comes from sampling 100 vectors in each shell of Q.

These are the peaks of the mean spectrum at 20 K. A peak is a bin, 1.31 meV wide, that stands over three combined standard errors above the dip between it and any higher one. The search starts after the first bin that lies wholly above 0.1 THz, and at most the ten highest are listed.

| Energy (meV) | THz | S (fm² per meV and atom) | Standard error of S over ten batches of directions |
| --- | --- | --- | --- |
| 7.2 | 1.74 | 0.1400 | ±0.0017 |
| 9.8 | 2.37 | 0.1469 | ±0.0008 |
| 25.5 | 6.17 | 0.0817 | ±0.0005 |
| 34.7 | 8.38 | 0.0283 | ±0.0004 |
| 49.1 | 11.87 | 0.0478 | ±0.0007 |
| 53.0 | 12.81 | 0.0265 | ±0.0005 |
| 58.2 | 14.08 | 0.0331 | ±0.0006 |
| 89.6 | 21.67 | 0.0150 | ±0.0003 |
| 92.3 | 22.31 | 0.0199 | ±0.0002 |
| 102.7 | 24.84 | 0.0304 | ±0.0002 |

### Limits

As a test, six supercells were drawn from the harmonic phonons' own distribution of displacements, with zero-point motion. This is the rms force that the harmonic constants miss in them, as a share of the whole, at the first of 100, 300 and 600 K where it passes 40%. The test's supercell is smaller than the phonons', and has harmonic constants of its own. A large share need not shift an element's mean frequency much.

| T (K) | All atoms of F2 | O | Se | Sr | Cd | Eu |
| --- | --- | --- | --- | --- | --- | --- |
| 300 | 38% | 40% | 28% | 37% | 74% | 30% |
| 600 | 57% | 59% | 41% | 51% | 89% | 49% |

The bars cover the sampling alone. Incoherent scattering, absorption, scattering by several phonons and the modes' widths are left out, as is which Q and E an instrument can reach. With the force constants interpolated between the supercell's own wave vectors, F2 has imaginary modes down to 0.72i THz, which are left out of any sum that meets them. At q = (1/2, 0, 1/2) in the conventional cell's reciprocal axes, interpolation gives 0.72i THz, and a supercell that holds that wave vector gives 0.73i THz. So the structure may distort when cold, and values that hang on the lowest modes are unsure. In F2 57% of the rms force at 600 K isn't harmonic, so its values at that temperature and above are rough. For Cd in F2 74% of the rms force isn't harmonic at 300 K, so that element's motion is rough from there. No separate long-range electric term is added to the phonons, so the splitting of longitudinal from transverse optical modes is missing at Γ and rough near it. Neutrons are strongly absorbed by natural Cd and Eu, and that absorption is left out. The potential has no spins, and magnetic scattering is left out. The scattering length of Cd is complex and depends on energy, and one real number is used for it. The scattering length of Eu is complex and depends on energy, and one real number is used for it.

## Powder patterns and thermal motion of polymorph F2

DFT here is VASP in r²SCAN+rVV10.

The phonons here are calculated in the learned interatomic potential that was used for the structure search.

A powder pattern is how a laboratory would recognise the phase. The lines' places follow from the cell by Bragg's law, λ = 2d sin θ, and their strengths from the structure factor F = Σ f·exp(−2π² g·U·g)·exp(2πi g·r), summed over the atoms. Here g is the reciprocal vector of length 1/d, r an atom's place, U its tensor of mean square displacements, and f its scattering strength. For X-rays f starts at the atomic number and falls with sin θ/λ, and for neutrons it's a fixed length, which doesn't grow with the atomic number. Both come from standard tables for neutral, natural atoms. The wavelength is set to λ = 1.5406 Å (copper Kα₁) throughout.

Polymorph F2's values are those of ordering F2-80 (P1, 60 atoms) alone. It stands for 99% of the weight at 300 K, which is its own and that of any other orderings that weren't calculated and are assigned to it. It is periodic, so disorder among the sites isn't included.

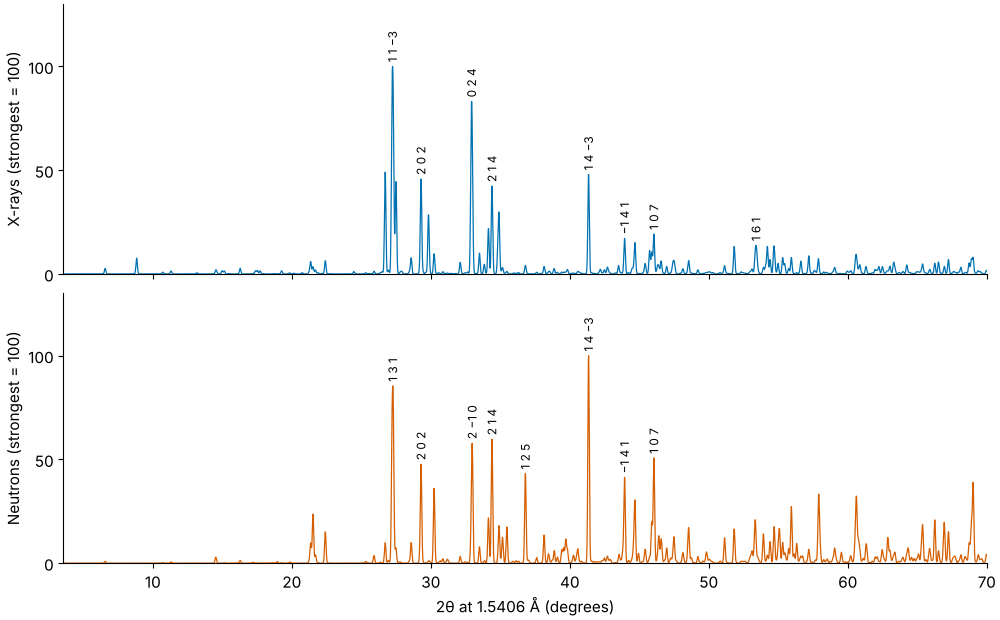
The calculated powder pattern of F2, for X-rays (top) and neutrons (bottom). Lines are given a full width of 0.12°, and some strong peaks are labelled, in the conventional cell of F2, by the reflection that adds the most at their top.

### Polymorph F2

DFT's static cell, in P1, has a = 6.450, b = 10.354 and c = 13.834 Å, with α = 89.7°, β = 76.8° and γ = 75.4°. No thermal expansion could be calculated for it, so that cell is used, and a warm sample's lines would shift.

#### Thermal motion

An atom of mass m has U = Σ E·e·e*/(m·ω²), averaged over the mesh's wave vectors and summed over the branches, where E is a mode's energy with its zero-point part and e the atom's part of its eigenvector. These come from the learned potential's harmonic phonons, on a mesh of 10×6×4. A finite mesh misses a little of the longest waves' motion. At 300 K the distinct sites have the following, in Å², with B = 8π²U for the mean.

| Element and Wyckoff letter | x | y | z | Least U | Middle | Greatest | Mean U | B |
| --- | --- | --- | --- | --- | --- | --- | --- | --- |
| O a | 0.9425 | 0.8017 | 0.8525 | 0.0084 | 0.0138 | 0.0193 | 0.0139 | 1.09 |
| O a | 0.0858 | 0.6217 | 0.6966 | 0.0113 | 0.0172 | 0.0418 | 0.0234 | 1.85 |
| O a | 0.3320 | 0.4108 | 0.7977 | 0.0086 | 0.0142 | 0.0206 | 0.0145 | 1.15 |
| O a | 0.7113 | 0.4722 | 0.4827 | 0.0087 | 0.0131 | 0.0941 | 0.0386 | 3.05 |
| O a | 0.5227 | 0.6785 | 0.8235 | 0.0097 | 0.0170 | 0.0273 | 0.0180 | 1.42 |
| O a | 0.0139 | 0.7240 | 0.5340 | 0.0100 | 0.0196 | 0.1204 | 0.0500 | 3.95 |
| O a | 0.1254 | 0.1889 | 0.6751 | 0.0088 | 0.0158 | 0.1176 | 0.0474 | 3.74 |
| O a | 0.3001 | 0.9423 | 0.5306 | 0.0093 | 0.0151 | 0.1295 | 0.0513 | 4.05 |
| O a | 0.5055 | 0.7087 | 0.6325 | 0.0097 | 0.0164 | 0.0564 | 0.0275 | 2.17 |
| O a | 0.3271 | 0.9106 | 0.7645 | 0.0095 | 0.0181 | 0.0243 | 0.0173 | 1.37 |
| O a | 0.7705 | 0.9826 | 0.6610 | 0.0087 | 0.0220 | 0.0953 | 0.0420 | 3.32 |
| O a | 0.7097 | 0.0604 | 0.8741 | 0.0092 | 0.0160 | 0.0208 | 0.0154 | 1.21 |
| O a | 0.2794 | 0.4749 | 0.5351 | 0.0099 | 0.0183 | 0.0883 | 0.0388 | 3.06 |
| O a | 0.9456 | 0.2878 | 0.8557 | 0.0090 | 0.0127 | 0.0152 | 0.0123 | 0.97 |
| O a | 0.7297 | 0.0296 | 0.4760 | 0.0111 | 0.0196 | 0.1268 | 0.0525 | 4.15 |
| O a | 0.5486 | 0.2174 | 0.6142 | 0.0110 | 0.0299 | 0.0831 | 0.0413 | 3.26 |
| O a | 0.0265 | 0.2394 | 0.4465 | 0.0101 | 0.0134 | 0.0223 | 0.0153 | 1.21 |
| O a | 0.8093 | 0.4209 | 0.7122 | 0.0099 | 0.0122 | 0.0215 | 0.0145 | 1.15 |
| O a | 0.4930 | 0.7423 | 0.3976 | 0.0093 | 0.0155 | 0.0224 | 0.0158 | 1.24 |
| O a | 0.6493 | 0.5953 | 0.1987 | 0.0082 | 0.0116 | 0.0146 | 0.0115 | 0.91 |
| O a | 0.8902 | 0.3762 | 0.3035 | 0.0097 | 0.0124 | 0.0141 | 0.0121 | 0.95 |
| O a | 0.1742 | 0.5666 | 0.9609 | 0.0084 | 0.0123 | 0.0141 | 0.0116 | 0.92 |
| O a | 0.1203 | 0.6033 | 0.2979 | 0.0083 | 0.0169 | 0.0281 | 0.0178 | 1.40 |
| O a | 0.5865 | 0.6967 | 0.0292 | 0.0072 | 0.0159 | 0.0215 | 0.0149 | 1.17 |
| O a | 0.6503 | 0.0951 | 0.1992 | 0.0082 | 0.0123 | 0.0138 | 0.0115 | 0.90 |
| O a | 0.7960 | 0.9313 | 0.0275 | 0.0091 | 0.0123 | 0.0135 | 0.0116 | 0.92 |
| O a | 0.0321 | 0.7226 | 0.1391 | 0.0097 | 0.0122 | 0.0137 | 0.0119 | 0.94 |
| O a | 0.8781 | 0.8595 | 0.3074 | 0.0094 | 0.0127 | 0.0205 | 0.0142 | 1.12 |
| O a | 0.2550 | 0.9642 | 0.1325 | 0.0072 | 0.0157 | 0.0241 | 0.0157 | 1.24 |
| O a | 0.3225 | 0.9815 | 0.3396 | 0.0084 | 0.0167 | 0.0317 | 0.0189 | 1.49 |
| O a | 0.7940 | 0.4442 | 0.0356 | 0.0081 | 0.0125 | 0.0134 | 0.0113 | 0.89 |
| O a | 0.5035 | 0.2460 | 0.3666 | 0.0083 | 0.0129 | 0.0145 | 0.0119 | 0.94 |
| O a | 0.1874 | 0.0658 | 0.9640 | 0.0083 | 0.0118 | 0.0140 | 0.0114 | 0.90 |
| O a | 0.0467 | 0.2174 | 0.1302 | 0.0080 | 0.0132 | 0.0135 | 0.0116 | 0.91 |
| O a | 0.3907 | 0.3188 | 0.9715 | 0.0076 | 0.0163 | 0.0381 | 0.0206 | 1.63 |
| O a | 0.4365 | 0.3471 | 0.1979 | 0.0073 | 0.0154 | 0.0274 | 0.0167 | 1.32 |
| Se a | 0.5641 | 0.7834 | 0.7305 | 0.0084 | 0.0102 | 0.0117 | 0.0101 | 0.80 |
| Se a | 0.7104 | 0.9099 | 0.9218 | 0.0074 | 0.0076 | 0.0120 | 0.0090 | 0.71 |
| Se a | 0.7955 | 0.0991 | 0.5744 | 0.0091 | 0.0111 | 0.0306 | 0.0169 | 1.34 |
| Se a | 0.8719 | 0.2600 | 0.7484 | 0.0079 | 0.0100 | 0.0270 | 0.0150 | 1.18 |
| Se a | 0.4118 | 0.4532 | 0.9018 | 0.0072 | 0.0075 | 0.0090 | 0.0079 | 0.62 |
| Se a | 0.0240 | 0.5736 | 0.5906 | 0.0102 | 0.0107 | 0.0210 | 0.0140 | 1.10 |
| Se a | 0.1208 | 0.7506 | 0.2434 | 0.0072 | 0.0077 | 0.0129 | 0.0093 | 0.73 |
| Se a | 0.2565 | 0.8718 | 0.4258 | 0.0074 | 0.0100 | 0.0146 | 0.0106 | 0.84 |
| Se a | 0.2741 | 0.1020 | 0.0658 | 0.0068 | 0.0074 | 0.0085 | 0.0076 | 0.60 |
| Se a | 0.4185 | 0.2081 | 0.2629 | 0.0069 | 0.0070 | 0.0084 | 0.0074 | 0.59 |
| Se a | 0.9671 | 0.4011 | 0.4112 | 0.0079 | 0.0095 | 0.0204 | 0.0126 | 1.00 |
| Se a | 0.5591 | 0.5600 | 0.0958 | 0.0069 | 0.0074 | 0.0086 | 0.0076 | 0.60 |
| Sr a | 0.3719 | 0.1521 | 0.7978 | 0.0073 | 0.0130 | 0.0191 | 0.0131 | 1.04 |
| Sr a | 0.2121 | 0.8085 | 0.9724 | 0.0074 | 0.0096 | 0.0110 | 0.0093 | 0.74 |
| Sr a | 0.7654 | 0.2001 | 0.0212 | 0.0074 | 0.0088 | 0.0118 | 0.0093 | 0.73 |
| Sr a | 0.9314 | 0.1087 | 0.3019 | 0.0084 | 0.0096 | 0.0113 | 0.0098 | 0.77 |
| Cd a | 0.7151 | 0.8110 | 0.4767 | 0.0118 | 0.0187 | 0.0508 | 0.0271 | 2.14 |
| Cd a | 0.0975 | 0.8459 | 0.6809 | 0.0132 | 0.0163 | 0.0351 | 0.0215 | 1.70 |
| Cd a | 0.3303 | 0.1659 | 0.5139 | 0.0075 | 0.0162 | 0.0398 | 0.0211 | 1.67 |
| Cd a | 0.5017 | 0.4779 | 0.6443 | 0.0075 | 0.0181 | 0.0312 | 0.0189 | 1.49 |
| Eu a | 0.8947 | 0.5497 | 0.8621 | 0.0077 | 0.0092 | 0.0117 | 0.0095 | 0.75 |
| Eu a | 0.4761 | 0.5000 | 0.3571 | 0.0075 | 0.0092 | 0.0130 | 0.0099 | 0.78 |
| Eu a | 0.6191 | 0.8494 | 0.1886 | 0.0075 | 0.0096 | 0.0104 | 0.0092 | 0.72 |
| Eu a | 0.0717 | 0.4627 | 0.1403 | 0.0074 | 0.0089 | 0.0118 | 0.0094 | 0.74 |

| T (K) | Mean U of O | Mean U of Se | Mean U of Sr | Mean U of Cd | Mean U of Eu |
| --- | --- | --- | --- | --- | --- |
| 0 | 0.0044 | 0.0016 | 0.0018 | 0.0020 | 0.0014 |
| 100 | 0.0088 | 0.0039 | 0.0038 | 0.0077 | 0.0034 |
| 200 | 0.0151 | 0.0072 | 0.0070 | 0.0149 | 0.0064 |
| 300 | 0.0218 | 0.0107 | 0.0104 | 0.0222 | 0.0095 |
| 400 | 0.0286 | 0.0141 | 0.0138 | 0.0295 | 0.0126 |
| 600 | 0.0425 | 0.0211 | 0.0205 | 0.0442 | 0.0188 |
| 900 | 0.0634 | 0.0316 | 0.0307 | 0.0662 | 0.0282 |

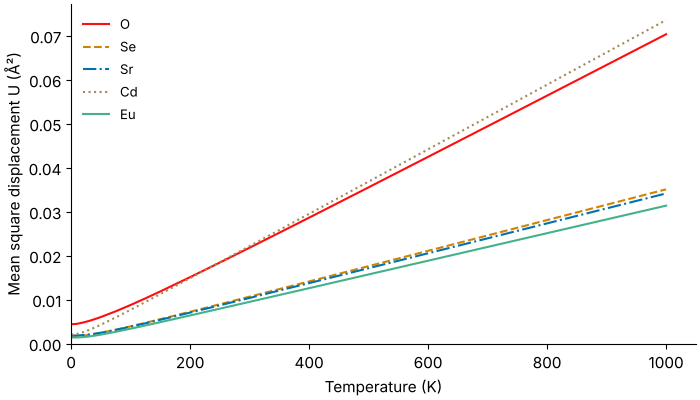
The harmonic mean square displacement along one direction in F2, averaged over directions and over each element's atoms. What remains at 0 K is zero-point motion.

#### The strongest X-ray line, worked through

For 1 1 −3, d = 3.2745 Å, so 2θ = 27.21° and sin θ/λ = 0.1527 per Å. Each element's sum is over its atoms in the calculated cell of 60, and holds their phases and thermal factors.

| Element | f (electrons) | Sum, real part | Imaginary part |
| --- | --- | --- | --- |
| O | 6.43 | 4.093 | 0.264 |
| Se | 29.05 | 6.581 | 0.118 |
| Sr | 32.04 | 2.897 | 1.472 |
| Cd | 41.76 | 3.438 | −0.014 |
| Eu | 55.02 | 2.972 | −1.237 |

Adding f times each sum gives |F| = 617.6 electrons. The line's strength is |F|² times the number of equivalent reflections, 2, times the Lorentz and polarisation factor (1 + cos²2θ)/(sin²θ·cos θ) = 33.3. Neutrons have the same form without the factor 1 + cos²2θ.

#### Lines

From 2θ = 3.1° to 70°, 241 distinct reflections reach 1% of the strongest for X-rays or for neutrons. These are the 150 strongest. Reflections that overlap are listed apart.

| h k l | d (Å) | 2θ (°) | Equivalents | X-ray F (electrons) | X-ray strength (strongest = 100) | Neutron F (fm) | Neutron strength (strongest = 100) |
| --- | --- | --- | --- | --- | --- | --- | --- |
| 0 0 1 | 13.4445 | 6.57 | 2 | 27.4 | 3.6 | 4.1 | 0.9 |
| 0 1 0 | 10.0020 | 8.83 | 2 | 62.5 | 10.3 | 1.4 | 0.1 |
| 1 0 1 | 6.0921 | 14.53 | 2 | 47.6 | 2.2 | 16.4 | 2.9 |
| 0 1 2 | 5.4389 | 16.28 | 2 | 69.4 | 3.7 | 12.2 | 1.3 |
| 1 1 −1 | 5.0553 | 17.53 | 2 | 57.9 | 2.2 | 3.6 | 0.1 |
| −1 1 1 | 4.1572 | 21.36 | 2 | 134.7 | 7.9 | 43.6 | 9.5 |
| 0 2 −2 | 4.1255 | 21.52 | 2 | 104.8 | 4.7 | 69.1 | 23.6 |
| 1 2 −1 | 4.0910 | 21.71 | 2 | 55.0 | 1.3 | 28.3 | 3.9 |
| 1 1 3 | 3.9642 | 22.41 | 2 | 147.2 | 8.5 | 57.3 | 15.0 |
| 0 2 −3 | 3.4353 | 25.92 | 2 | 76.3 | 1.7 | 32.5 | 3.6 |
| 0 3 0 | 3.3340 | 26.72 | 2 | 492.9 | 66.2 | 54.9 | 9.8 |
| 0 3 −1 | 3.2795 | 27.17 | 2 | 96.2 | 2.4 | 10.4 | 0.3 |
| 1 1 −3 | 3.2745 | 27.21 | 2 | 617.6 | 100.0 | 134.8 | 57.2 |
| 1 3 1 | 3.2643 | 27.30 | 2 | 592.9 | 91.5 | 143.4 | 64.4 |
| 0 1 −4 | 3.2418 | 27.49 | 2 | 478.7 | 58.8 | 45.1 | 6.3 |
| 2 0 1 | 3.1199 | 28.59 | 2 | 207.1 | 10.1 | 58.5 | 9.8 |
| 1 −1 4 | 3.0463 | 29.29 | 2 | 148.8 | 5.0 | 41.7 | 4.8 |
| 2 0 2 | 3.0461 | 29.30 | 2 | 501.0 | 56.2 | 124.4 | 42.4 |
| 1 −2 3 | 2.9928 | 29.83 | 2 | 419.6 | 38.0 | 18.1 | 0.9 |
| 2 2 0 | 2.9536 | 30.24 | 2 | 250.4 | 13.1 | 118.2 | 36.0 |
| 2 −1 1 | 2.7848 | 32.12 | 2 | 202.2 | 7.5 | 37.5 | 3.2 |
| 0 2 4 | 2.7195 | 32.91 | 2 | 683.0 | 81.4 | 79.0 | 13.7 |
| 2 −1 0 | 2.7136 | 32.98 | 2 | 600.2 | 62.5 | 154.6 | 52.4 |
| 1 −3 1 | 2.6729 | 33.50 | 2 | 283.9 | 13.5 | 60.8 | 7.9 |
| 1 −3 0 | 2.6469 | 33.84 | 2 | 168.0 | 4.6 | 4.6 | 0.0 |
| 2 1 −2 | 2.6238 | 34.15 | 2 | 428.0 | 29.5 | 102.9 | 21.8 |
| 2 1 4 | 2.6051 | 34.40 | 2 | 598.3 | 56.7 | 170.5 | 58.9 |
| 1 −1 5 | 2.5740 | 34.83 | 2 | 313.8 | 15.2 | 23.7 | 1.1 |
| 2 3 2 | 2.5682 | 34.91 | 2 | 474.7 | 34.6 | 93.6 | 17.3 |
| −2 1 1 | 2.5504 | 35.16 | 2 | 156.4 | 3.7 | 78.4 | 12.0 |
| −1 2 3 | 2.5287 | 35.47 | 2 | 53.1 | 0.4 | 94.3 | 17.0 |
| 1 2 5 | 2.4402 | 36.80 | 2 | 196.2 | 5.3 | 154.7 | 42.8 |
| 2 −2 1 | 2.3895 | 37.61 | 2 | 76.0 | 0.8 | 38.2 | 2.5 |
| 1 4 −2 | 2.3571 | 38.15 | 2 | 196.0 | 4.9 | 89.8 | 13.5 |
| 2 −2 0 | 2.3386 | 38.46 | 2 | 91.8 | 1.0 | 49.8 | 4.1 |
| 0 2 5 | 2.3144 | 38.88 | 2 | 134.8 | 2.2 | 60.0 | 5.8 |
| 0 4 2 | 2.3016 | 39.11 | 2 | 46.1 | 0.3 | 39.5 | 2.5 |
| 1 0 6 | 2.2840 | 39.42 | 2 | 96.3 | 1.1 | 62.3 | 6.1 |
| 2 −2 3 | 2.2766 | 39.55 | 2 | 48.2 | 0.3 | 60.2 | 5.7 |
| 1 0 −5 | 2.2681 | 39.71 | 2 | 93.9 | 1.0 | 84.5 | 11.1 |
| 1 4 3 | 2.2614 | 39.83 | 2 | 158.5 | 2.9 | 63.2 | 6.2 |
| 0 4 −3 | 2.2380 | 40.26 | 2 | 38.5 | 0.2 | 45.3 | 3.1 |
| −2 2 1 | 2.2271 | 40.47 | 2 | 21.4 | 0.1 | 37.8 | 2.2 |
| −1 2 4 | 2.2218 | 40.57 | 2 | 117.7 | 1.5 | 65.8 | 6.5 |
| 1 4 −3 | 2.1818 | 41.35 | 2 | 782.6 | 64.7 | 262.5 | 100.0 |
| 2 −2 4 | 2.1397 | 42.20 | 2 | 158.0 | 2.5 | 13.5 | 0.3 |
| 1 −4 0 | 2.1261 | 42.48 | 2 | 165.8 | 2.7 | 42.2 | 2.5 |
| 3 2 1 | 2.1157 | 42.70 | 2 | 207.6 | 4.2 | 46.8 | 3.0 |
| −2 2 2 | 2.0786 | 43.50 | 2 | 236.3 | 5.3 | 20.5 | 0.6 |
| 1 4 4 | 2.0768 | 43.54 | 2 | 53.4 | 0.3 | 53.1 | 3.7 |
| 1 5 0 | 2.0652 | 43.80 | 2 | 60.7 | 0.3 | 54.4 | 3.9 |
| 0 4 −4 | 2.0627 | 43.86 | 2 | 76.3 | 0.5 | 44.6 | 2.6 |
| −1 4 1 | 2.0589 | 43.94 | 2 | 496.8 | 22.7 | 175.9 | 40.3 |
| 3 0 3 | 2.0307 | 44.58 | 2 | 153.9 | 2.1 | 70.8 | 6.4 |
| 2 0 −4 | 2.0265 | 44.68 | 2 | 442.8 | 17.4 | 148.3 | 27.9 |
| 2 −3 2 | 2.0250 | 44.72 | 2 | 181.2 | 2.9 | 38.2 | 1.8 |
| 1 3 −5 | 2.0155 | 44.94 | 2 | 65.1 | 0.4 | 61.6 | 4.8 |
| 3 1 −1 | 1.9954 | 45.42 | 2 | 224.4 | 4.3 | 37.1 | 1.7 |
| 1 4 −4 | 1.9952 | 45.42 | 2 | 120.2 | 1.2 | 45.9 | 2.6 |
| 2 2 6 | 1.9821 | 45.74 | 2 | 410.0 | 14.1 | 45.6 | 2.5 |
| 2 4 4 | 1.9756 | 45.90 | 2 | 406.9 | 13.8 | 126.7 | 19.4 |
| 1 0 7 | 1.9694 | 46.05 | 2 | 553.8 | 25.4 | 204.4 | 50.2 |
| 2 −1 6 | 1.9589 | 46.31 | 2 | 226.4 | 4.2 | 39.1 | 1.8 |
| −1 4 2 | 1.9550 | 46.41 | 2 | 215.3 | 3.8 | 99.0 | 11.6 |
| 3 3 3 | 1.9489 | 46.56 | 2 | 293.9 | 7.0 | 82.6 | 8.1 |
| 0 5 −2 | 1.9476 | 46.60 | 2 | 122.6 | 1.2 | 47.6 | 2.7 |
| 3 −1 1 | 1.9330 | 46.97 | 2 | 232.5 | 4.3 | 76.7 | 6.8 |
| −2 2 3 | 1.9162 | 47.41 | 2 | 215.6 | 3.6 | 34.0 | 1.3 |
| 1 −4 4 | 1.9132 | 47.49 | 2 | 229.7 | 4.1 | 99.1 | 11.2 |
| 2 5 0 | 1.9125 | 47.50 | 2 | 176.7 | 2.4 | 21.1 | 0.5 |
| 0 3 −6 | 1.9103 | 47.56 | 2 | 174.0 | 2.3 | 28.2 | 0.9 |
| 3 −1 0 | 1.8889 | 48.13 | 2 | 198.7 | 3.0 | 63.5 | 4.5 |
| 3 1 −2 | 1.8757 | 48.49 | 2 | 155.3 | 1.8 | 67.8 | 5.1 |
| 3 1 5 | 1.8733 | 48.56 | 2 | 315.8 | 7.3 | 112.0 | 13.8 |
| 1 −3 6 | 1.8502 | 49.21 | 2 | 176.8 | 2.2 | 52.1 | 2.9 |
| 2 0 7 | 1.8289 | 49.82 | 2 | 82.5 | 0.5 | 50.9 | 2.7 |
| 0 2 −7 | 1.8278 | 49.85 | 2 | 56.8 | 0.2 | 50.2 | 2.6 |
| 1 −4 5 | 1.7850 | 51.13 | 2 | 285.7 | 5.3 | 110.1 | 12.2 |
| 3 4 −1 | 1.7627 | 51.82 | 2 | 477.1 | 14.4 | 109.4 | 11.8 |
| 1 −5 2 | 1.7625 | 51.83 | 2 | 209.5 | 2.8 | 57.6 | 3.3 |
| 2 −4 0 | 1.7228 | 53.12 | 2 | 220.0 | 2.9 | 75.5 | 5.4 |
| 3 2 6 | 1.7181 | 53.27 | 2 | 59.8 | 0.2 | 70.7 | 4.7 |
| 1 −5 3 | 1.7160 | 53.34 | 2 | 454.8 | 12.3 | 136.0 | 17.4 |
| 1 6 1 | 1.7133 | 53.44 | 2 | 481.9 | 13.7 | 54.3 | 2.8 |
| 3 0 −3 | 1.6988 | 53.93 | 2 | 266.3 | 4.1 | 119.2 | 13.1 |
| 3 −2 4 | 1.6944 | 54.08 | 2 | 294.6 | 5.0 | 26.8 | 0.7 |
| 1 2 −7 | 1.6906 | 54.21 | 2 | 555.4 | 17.6 | 64.0 | 3.8 |
| 3 3 −3 | 1.6851 | 54.40 | 2 | 401.8 | 9.2 | 104.6 | 10.0 |
| 0 5 4 | 1.6779 | 54.66 | 2 | 348.5 | 6.8 | 59.0 | 3.1 |
| 1 −3 7 | 1.6766 | 54.70 | 2 | 468.4 | 12.3 | 129.5 | 15.1 |
| 3 5 1 | 1.6688 | 54.98 | 2 | 348.4 | 6.7 | 78.9 | 5.6 |
| 0 6 0 | 1.6670 | 55.04 | 2 | 16.7 | 0.0 | 60.1 | 3.2 |
| −3 2 1 | 1.6658 | 55.09 | 2 | 27.2 | 0.0 | 121.0 | 13.1 |
| −1 1 7 | 1.6595 | 55.31 | 2 | 435.6 | 10.4 | 104.3 | 9.7 |
| 1 5 5 | 1.6555 | 55.46 | 2 | 335.9 | 6.1 | 58.3 | 3.0 |
| 1 −5 4 | 1.6477 | 55.74 | 2 | 250.6 | 3.4 | 85.5 | 6.4 |
| 2 0 8 | 1.6431 | 55.91 | 2 | 177.6 | 1.7 | 70.9 | 4.4 |
| 3 4 5 | 1.6423 | 55.94 | 2 | 224.0 | 2.7 | 155.2 | 21.0 |
| 0 1 8 | 1.6423 | 55.95 | 2 | 330.0 | 5.8 | 33.0 | 0.9 |
| 2 2 −6 | 1.6372 | 56.13 | 2 | 39.1 | 0.1 | 71.2 | 4.4 |
| 2 6 2 | 1.6322 | 56.32 | 2 | 121.7 | 0.8 | 103.9 | 9.3 |
| 3 −2 5 | 1.6241 | 56.63 | 2 | 379.6 | 7.5 | 43.7 | 1.6 |
| 0 2 −8 | 1.6209 | 56.75 | 2 | 58.0 | 0.2 | 59.4 | 3.0 |
| 4 2 2 | 1.6094 | 57.19 | 2 | 477.9 | 11.6 | 86.9 | 6.4 |
| −2 3 4 | 1.5917 | 57.89 | 2 | 429.2 | 9.1 | 134.5 | 14.9 |
| 3 2 7 | 1.5911 | 57.91 | 2 | 43.5 | 0.1 | 145.9 | 17.6 |
| −3 2 2 | 1.5891 | 57.99 | 2 | 60.4 | 0.2 | 90.4 | 6.7 |
| −2 1 6 | 1.5630 | 59.05 | 2 | 277.7 | 3.6 | 89.7 | 6.4 |
| 4 0 3 | 1.5514 | 59.54 | 2 | 39.2 | 0.1 | 81.0 | 5.2 |
| 1 5 6 | 1.5355 | 60.22 | 2 | 159.3 | 1.1 | 54.8 | 2.3 |
| 1 6 −4 | 1.5297 | 60.47 | 2 | 68.9 | 0.2 | 60.5 | 2.8 |
| 2 5 6 | 1.5278 | 60.55 | 2 | 412.7 | 7.6 | 115.9 | 10.4 |
| 2 3 8 | 1.5262 | 60.63 | 2 | 434.4 | 8.4 | 183.8 | 26.0 |
| 1 −3 8 | 1.5242 | 60.71 | 2 | 191.8 | 1.6 | 56.9 | 2.5 |
| 4 0 4 | 1.5230 | 60.76 | 2 | 139.4 | 0.9 | 103.3 | 8.2 |
| 1 1 9 | 1.5209 | 60.86 | 2 | 344.1 | 5.2 | 86.0 | 5.7 |
| 4 1 5 | 1.5112 | 61.29 | 2 | 237.3 | 2.4 | 65.0 | 3.2 |
| 1 −6 0 | 1.5106 | 61.32 | 2 | 216.0 | 2.0 | 64.0 | 3.1 |
| 4 1 −1 | 1.5098 | 61.36 | 2 | 112.9 | 0.6 | 72.0 | 3.9 |
| 3 2 −5 | 1.4905 | 62.23 | 2 | 312.1 | 4.1 | 10.3 | 0.1 |
| 4 −1 2 | 1.4852 | 62.48 | 2 | 326.6 | 4.4 | 69.8 | 3.6 |
| 4 4 0 | 1.4768 | 62.88 | 2 | 96.0 | 0.4 | 99.0 | 7.1 |
| −2 3 5 | 1.4767 | 62.88 | 2 | 150.5 | 0.9 | 74.8 | 4.1 |
| 3 0 8 | 1.4742 | 63.00 | 2 | 240.3 | 2.4 | 60.7 | 2.7 |
| 4 −1 1 | 1.4733 | 63.05 | 2 | 275.3 | 3.1 | 73.6 | 3.9 |
| 4 0 −1 | 1.4686 | 63.27 | 2 | 129.0 | 0.7 | 56.3 | 2.3 |
| 3 6 3 | 1.4681 | 63.30 | 2 | 390.8 | 6.2 | 23.1 | 0.4 |
| 1 −2 9 | 1.4661 | 63.39 | 2 | 286.3 | 3.3 | 76.7 | 4.2 |
| 4 1 6 | 1.4487 | 64.24 | 2 | 378.4 | 5.6 | 72.3 | 3.7 |
| 1 6 −5 | 1.4465 | 64.35 | 2 | 111.4 | 0.5 | 93.9 | 6.2 |
| 2 6 −4 | 1.4420 | 64.58 | 2 | 83.8 | 0.3 | 61.0 | 2.6 |
| 3 −4 2 | 1.4319 | 65.09 | 2 | 170.2 | 1.1 | 76.0 | 4.0 |
| 2 7 −1 | 1.4280 | 65.29 | 2 | 176.1 | 1.2 | 84.6 | 4.9 |
| 2 −3 8 | 1.4266 | 65.36 | 2 | 214.8 | 1.7 | 83.8 | 4.8 |
| 0 5 −7 | 1.4262 | 65.38 | 2 | 162.5 | 1.0 | 74.0 | 3.8 |
| 3 −4 1 | 1.4259 | 65.39 | 2 | 313.7 | 3.7 | 116.8 | 9.4 |
| 4 5 2 | 1.4161 | 65.91 | 2 | 240.8 | 2.1 | 79.5 | 4.3 |
| 4 0 −2 | 1.4095 | 66.26 | 2 | 426.2 | 6.6 | 172.9 | 20.2 |
| 1 7 −3 | 1.4047 | 66.51 | 2 | 272.7 | 2.7 | 16.7 | 0.2 |
| 3 −4 0 | 1.4045 | 66.52 | 2 | 349.1 | 4.4 | 89.7 | 5.4 |
| 2 −2 9 | 1.3977 | 66.89 | 2 | 73.1 | 0.2 | 92.8 | 5.8 |
| 2 7 −2 | 1.3966 | 66.95 | 2 | 362.7 | 4.7 | 151.1 | 15.2 |
| 1 5 −7 | 1.3913 | 67.24 | 2 | 306.2 | 3.3 | 41.8 | 1.2 |
| 2 5 −6 | 1.3912 | 67.24 | 2 | 402.0 | 5.7 | 143.2 | 13.6 |
| 0 6 −6 | 1.3752 | 68.13 | 2 | 348.2 | 4.2 | 67.2 | 2.9 |
| 3 0 9 | 1.3648 | 68.72 | 2 | 444.3 | 6.7 | 111.4 | 8.0 |
| 3 6 −3 | 1.3637 | 68.79 | 2 | 165.7 | 0.9 | 70.2 | 3.2 |
| 4 4 6 | 1.3619 | 68.89 | 2 | 510.3 | 8.8 | 159.9 | 16.4 |
| 0 4 8 | 1.3597 | 69.01 | 2 | 533.9 | 9.6 | 238.2 | 36.3 |
| 4 0 −3 | 1.3433 | 69.98 | 2 | 267.3 | 2.3 | 80.5 | 4.1 |

### Limits

As a test, six supercells were drawn from the harmonic phonons' own distribution of displacements, with zero-point motion. This is the rms force that the harmonic constants miss in them, as a share of the whole, at the first of 100, 300 and 600 K where it passes 40%. The test's supercell is smaller than the phonons', and has harmonic constants of its own. A large share need not shift an element's mean frequency much.

| T (K) | All atoms of F2 | O | Se | Sr | Cd | Eu |
| --- | --- | --- | --- | --- | --- | --- |
| 300 | 38% | 40% | 28% | 37% | 74% | 30% |
| 600 | 57% | 59% | 41% | 51% | 89% | 49% |

Texture, absorption, anomalous scattering and diffuse scattering are left out. No thermal expansion could be calculated for F2, so its cell is the static one, and a warm sample's lines would shift. Each ordering is periodic, so lines that come only from its order would be weaker, broader or absent in a disordered sample. The neutron pattern is the nuclei's alone, with no magnetic lines. Neutrons are strongly absorbed by natural Cd and Eu, and that absorption is left out. With the force constants interpolated between the supercell's own wave vectors, F2 has imaginary modes down to 0.72i THz, which are left out of any sum that meets them. At q = (1/2, 0, 1/2) in the conventional cell's reciprocal axes, interpolation gives 0.72i THz, and a supercell that holds that wave vector gives 0.73i THz. So the structure may distort when cold, and values that hang on the lowest modes are unsure. In F2 57% of the rms force at 600 K isn't harmonic, so its values at that temperature and above are rough. For Cd in F2 74% of the rms force isn't harmonic at 300 K, so that element's motion is rough from there. No separate long-range electric term is added to the phonons, so the splitting of longitudinal from transverse optical modes is missing at Γ and rough near it.

## Local structure and the atoms' vibrations of polymorph F2

The phonons here are calculated in the learned interatomic potential that was used for the structure search.

Total scattering and X-ray absorption fine structure see distances between atoms, blurred by vibration. Neighbours tend to move together, so the blur is less than their separate motions would give. For two atoms joined by the unit vector d, the mean square relative displacement is σ² = d·U₁·d + d·U₂·d − 2⟨(d·u₁)(d·u₂)⟩, where U is an atom's own mean square displacement and the last term is summed over all the phonons with their phases.

Polymorph F2's values are those of ordering F2-80 (P1, 60 atoms) alone. It stands for 99% of the weight at 300 K, which is its own and that of any other orderings that weren't calculated and are assigned to it. It is periodic, so disorder among the sites isn't included.

### Polymorph F2

The phonons are the learned potential's, from a supercell of 2760 atoms and a mesh of 10×6×4 wave vectors. Distances are those of its static structure, with no thermal expansion.

#### Near contacts

Each row is a set of contacts that symmetry makes equal, in the first shell of its two elements. Two elements are listed if their shortest distance is within 1.25 times the larger of their nearest-neighbour distances. A shell ends at the widest gap in their distances that begins within 1.35 times the shortest. σ² is in Å². The last column is the share of the two atoms' separate motion at 300 K that their moving together removes.

| Pair | Length (Å) | In the primitive cell | σ² at 20 K | σ² at 100 K | σ² at 200 K | σ² at 300 K | σ² at 450 K | σ² at 600 K | Correlation |
| --- | --- | --- | --- | --- | --- | --- | --- | --- | --- |
| Se–O | 1.676 | 1 | 0.0016 | 0.0016 | 0.0016 | 0.0017 | 0.0019 | 0.0021 | 91% |
| Se–O | 1.678 | 1 | 0.0016 | 0.0016 | 0.0016 | 0.0017 | 0.0019 | 0.0022 | 90% |
| Se–O | 1.680 | 1 | 0.0016 | 0.0016 | 0.0016 | 0.0017 | 0.0019 | 0.0022 | 94% |
| Se–O | 1.681 | 1 | 0.0016 | 0.0016 | 0.0016 | 0.0017 | 0.0019 | 0.0022 | 91% |
| Se–O | 1.681 | 1 | 0.0016 | 0.0016 | 0.0016 | 0.0017 | 0.0019 | 0.0022 | 96% |
| Se–O | 1.682 | 1 | 0.0016 | 0.0016 | 0.0016 | 0.0017 | 0.0019 | 0.0022 | 90% |
| Se–O | 1.687 | 1 | 0.0016 | 0.0016 | 0.0016 | 0.0017 | 0.0019 | 0.0022 | 90% |
| Se–O | 1.688 | 1 | 0.0016 | 0.0016 | 0.0016 | 0.0017 | 0.0020 | 0.0023 | 89% |
| Se–O | 1.689 | 1 | 0.0016 | 0.0016 | 0.0016 | 0.0017 | 0.0020 | 0.0023 | 90% |
| Se–O | 1.689 | 1 | 0.0016 | 0.0016 | 0.0016 | 0.0017 | 0.0019 | 0.0022 | 90% |
| Se–O | 1.689 | 1 | 0.0016 | 0.0016 | 0.0017 | 0.0017 | 0.0020 | 0.0023 | 88% |
| Se–O | 1.690 | 1 | 0.0016 | 0.0016 | 0.0017 | 0.0017 | 0.0020 | 0.0023 | 88% |
| Se–O | 1.691 | 1 | 0.0016 | 0.0016 | 0.0017 | 0.0017 | 0.0020 | 0.0023 | 91% |
| Se–O | 1.692 | 1 | 0.0016 | 0.0017 | 0.0017 | 0.0018 | 0.0021 | 0.0024 | 93% |
| Se–O | 1.692 | 1 | 0.0016 | 0.0016 | 0.0017 | 0.0017 | 0.0020 | 0.0023 | 90% |
| Se–O | 1.692 | 1 | 0.0016 | 0.0016 | 0.0017 | 0.0017 | 0.0020 | 0.0023 | 92% |
| Se–O | 1.692 | 1 | 0.0016 | 0.0016 | 0.0017 | 0.0017 | 0.0020 | 0.0023 | 88% |
| Se–O | 1.694 | 1 | 0.0017 | 0.0017 | 0.0017 | 0.0019 | 0.0021 | 0.0025 | 93% |
| Se–O | 1.694 | 1 | 0.0016 | 0.0016 | 0.0017 | 0.0018 | 0.0020 | 0.0023 | 91% |
| Se–O | 1.694 | 1 | 0.0016 | 0.0016 | 0.0017 | 0.0017 | 0.0020 | 0.0023 | 89% |
| Se–O | 1.695 | 1 | 0.0016 | 0.0017 | 0.0017 | 0.0018 | 0.0020 | 0.0024 | 91% |
| Se–O | 1.695 | 1 | 0.0016 | 0.0016 | 0.0017 | 0.0018 | 0.0020 | 0.0023 | 90% |
| Se–O | 1.696 | 1 | 0.0016 | 0.0017 | 0.0017 | 0.0018 | 0.0020 | 0.0024 | 92% |
| Se–O | 1.697 | 1 | 0.0017 | 0.0017 | 0.0018 | 0.0019 | 0.0022 | 0.0026 | 94% |
| Se–O | 1.699 | 1 | 0.0017 | 0.0017 | 0.0017 | 0.0018 | 0.0021 | 0.0025 | 92% |
| Se–O | 1.701 | 1 | 0.0017 | 0.0017 | 0.0018 | 0.0020 | 0.0023 | 0.0027 | 96% |
| Se–O | 1.701 | 1 | 0.0017 | 0.0017 | 0.0017 | 0.0018 | 0.0021 | 0.0025 | 92% |
| Se–O | 1.701 | 1 | 0.0017 | 0.0017 | 0.0017 | 0.0018 | 0.0021 | 0.0025 | 92% |
| Se–O | 1.706 | 1 | 0.0017 | 0.0018 | 0.0018 | 0.0020 | 0.0024 | 0.0028 | 94% |
| Se–O | 1.707 | 1 | 0.0017 | 0.0017 | 0.0018 | 0.0019 | 0.0022 | 0.0026 | 92% |
| Se–O | 1.708 | 1 | 0.0017 | 0.0017 | 0.0018 | 0.0019 | 0.0021 | 0.0025 | 89% |
| Se–O | 1.709 | 1 | 0.0017 | 0.0018 | 0.0018 | 0.0020 | 0.0023 | 0.0027 | 91% |
| Se–O | 1.710 | 1 | 0.0017 | 0.0019 | 0.0021 | 0.0023 | 0.0029 | 0.0035 | 95% |
| Se–O | 1.711 | 1 | 0.0017 | 0.0018 | 0.0018 | 0.0019 | 0.0022 | 0.0027 | 91% |
| Se–O | 1.712 | 1 | 0.0017 | 0.0018 | 0.0018 | 0.0020 | 0.0023 | 0.0028 | 93% |
| Se–O | 1.712 | 1 | 0.0017 | 0.0017 | 0.0018 | 0.0019 | 0.0022 | 0.0026 | 88% |
| Sr–O | 2.549 | 1 | 0.0045 | 0.0054 | 0.0076 | 0.0104 | 0.0148 | 0.0193 | 67% |
| Sr–O | 2.571 | 1 | 0.0048 | 0.0055 | 0.0078 | 0.0106 | 0.0151 | 0.0198 | 52% |
| Sr–O | 2.571 | 1 | 0.0045 | 0.0054 | 0.0078 | 0.0106 | 0.0152 | 0.0199 | 54% |
| Sr–O | 2.588 | 1 | 0.0044 | 0.0053 | 0.0076 | 0.0103 | 0.0148 | 0.0193 | 48% |
| Sr–O | 2.590 | 1 | 0.0045 | 0.0055 | 0.0079 | 0.0109 | 0.0155 | 0.0203 | 52% |
| Sr–O | 2.599 | 1 | 0.0045 | 0.0053 | 0.0076 | 0.0104 | 0.0149 | 0.0195 | 44% |
| Sr–O | 2.601 | 1 | 0.0047 | 0.0055 | 0.0080 | 0.0110 | 0.0157 | 0.0206 | 43% |
| Sr–O | 2.602 | 1 | 0.0048 | 0.0056 | 0.0081 | 0.0111 | 0.0159 | 0.0208 | 59% |
| Sr–O | 2.630 | 1 | 0.0052 | 0.0062 | 0.0090 | 0.0123 | 0.0177 | 0.0232 | 42% |
| Sr–O | 2.633 | 1 | 0.0050 | 0.0061 | 0.0090 | 0.0124 | 0.0178 | 0.0234 | 57% |
| Sr–O | 2.637 | 1 | 0.0054 | 0.0067 | 0.0101 | 0.0141 | 0.0203 | 0.0267 | 47% |
| Sr–O | 2.646 | 1 | 0.0057 | 0.0091 | 0.0150 | 0.0214 | 0.0313 | 0.0414 | 50% |
| Sr–O | 2.646 | 1 | 0.0049 | 0.0057 | 0.0082 | 0.0111 | 0.0159 | 0.0208 | 44% |
| Sr–O | 2.648 | 1 | 0.0054 | 0.0064 | 0.0093 | 0.0129 | 0.0185 | 0.0243 | 41% |
| Sr–O | 2.649 | 1 | 0.0055 | 0.0069 | 0.0104 | 0.0145 | 0.0210 | 0.0276 | 47% |
| Sr–O | 2.655 | 1 | 0.0055 | 0.0066 | 0.0099 | 0.0137 | 0.0197 | 0.0259 | 43% |
| Sr–O | 2.660 | 1 | 0.0052 | 0.0063 | 0.0093 | 0.0129 | 0.0186 | 0.0244 | 41% |
| Sr–O | 2.663 | 1 | 0.0054 | 0.0066 | 0.0100 | 0.0140 | 0.0202 | 0.0265 | 36% |
| Sr–O | 2.672 | 1 | 0.0051 | 0.0072 | 0.0114 | 0.0160 | 0.0233 | 0.0307 | 39% |
| Sr–O | 2.673 | 1 | 0.0054 | 0.0067 | 0.0102 | 0.0142 | 0.0206 | 0.0270 | 33% |
| Sr–O | 2.679 | 1 | 0.0058 | 0.0076 | 0.0118 | 0.0166 | 0.0241 | 0.0318 | 47% |
| Sr–O | 2.679 | 1 | 0.0078 | 0.0184 | 0.0336 | 0.0494 | 0.0733 | 0.0974 | 13% |
| Sr–O | 2.682 | 1 | 0.0055 | 0.0068 | 0.0103 | 0.0144 | 0.0208 | 0.0274 | 40% |
| Sr–O | 2.689 | 1 | 0.0058 | 0.0072 | 0.0109 | 0.0152 | 0.0220 | 0.0290 | 36% |
| Sr–O | 2.690 | 1 | 0.0062 | 0.0086 | 0.0137 | 0.0194 | 0.0283 | 0.0374 | 40% |
| Sr–O | 2.698 | 1 | 0.0056 | 0.0069 | 0.0105 | 0.0146 | 0.0211 | 0.0278 | 33% |
| Sr–O | 2.708 | 1 | 0.0055 | 0.0070 | 0.0105 | 0.0147 | 0.0212 | 0.0279 | 27% |
| Sr–O | 2.708 | 1 | 0.0061 | 0.0084 | 0.0134 | 0.0190 | 0.0277 | 0.0365 | 25% |
| Sr–O | 2.718 | 1 | 0.0054 | 0.0067 | 0.0100 | 0.0140 | 0.0202 | 0.0265 | 39% |
| Sr–O | 2.755 | 1 | 0.0063 | 0.0086 | 0.0137 | 0.0194 | 0.0283 | 0.0373 | 23% |
| Sr–O | 2.838 | 1 | 0.0076 | 0.0114 | 0.0191 | 0.0275 | 0.0404 | 0.0535 | 12% |
| Sr–O | 2.928 | 1 | 0.0086 | 0.0136 | 0.0235 | 0.0341 | 0.0504 | 0.0668 | 1% |
| Sr–O | 2.953 | 1 | 0.0106 | 0.0215 | 0.0393 | 0.0578 | 0.0858 | 0.1141 | −21% |
| Sr–O | 3.066 | 1 | 0.0094 | 0.0167 | 0.0296 | 0.0432 | 0.0640 | 0.0850 | −11% |
| Sr–O | 3.118 | 1 | 0.0086 | 0.0144 | 0.0251 | 0.0365 | 0.0540 | 0.0716 | −3% |
| Sr–O | 3.152 | 1 | 0.0148 | 0.0475 | 0.0916 | 0.1363 | 0.2037 | 0.2712 | −25% |
| Cd–O | 2.203 | 1 | 0.0032 | 0.0037 | 0.0048 | 0.0062 | 0.0086 | 0.0111 | 86% |
| Cd–O | 2.212 | 1 | 0.0037 | 0.0052 | 0.0077 | 0.0105 | 0.0151 | 0.0198 | 63% |
| Cd–O | 2.238 | 1 | 0.0037 | 0.0045 | 0.0064 | 0.0087 | 0.0123 | 0.0161 | 89% |
| Cd–O | 2.246 | 1 | 0.0038 | 0.0045 | 0.0062 | 0.0082 | 0.0116 | 0.0151 | 77% |
| Cd–O | 2.263 | 1 | 0.0040 | 0.0051 | 0.0073 | 0.0100 | 0.0142 | 0.0186 | 68% |
| Cd–O | 2.263 | 1 | 0.0036 | 0.0041 | 0.0055 | 0.0072 | 0.0101 | 0.0131 | 89% |
| Cd–O | 2.278 | 1 | 0.0052 | 0.0099 | 0.0168 | 0.0241 | 0.0355 | 0.0469 | 51% |
| Cd–O | 2.279 | 1 | 0.0037 | 0.0043 | 0.0059 | 0.0078 | 0.0110 | 0.0144 | 67% |
| Cd–O | 2.280 | 1 | 0.0037 | 0.0045 | 0.0063 | 0.0085 | 0.0120 | 0.0156 | 74% |
| Cd–O | 2.294 | 1 | 0.0041 | 0.0051 | 0.0072 | 0.0099 | 0.0140 | 0.0184 | 72% |
| Cd–O | 2.316 | 1 | 0.0036 | 0.0050 | 0.0078 | 0.0108 | 0.0155 | 0.0204 | 71% |
| Cd–O | 2.331 | 1 | 0.0038 | 0.0055 | 0.0087 | 0.0122 | 0.0176 | 0.0231 | 67% |
| Cd–O | 2.331 | 1 | 0.0044 | 0.0055 | 0.0080 | 0.0110 | 0.0158 | 0.0207 | 82% |
| Cd–O | 2.338 | 1 | 0.0041 | 0.0051 | 0.0074 | 0.0101 | 0.0144 | 0.0188 | 55% |
| Cd–O | 2.342 | 1 | 0.0043 | 0.0053 | 0.0078 | 0.0107 | 0.0153 | 0.0200 | 61% |
| Cd–O | 2.346 | 1 | 0.0046 | 0.0061 | 0.0092 | 0.0127 | 0.0184 | 0.0241 | 77% |
| Cd–O | 2.436 | 1 | 0.0053 | 0.0077 | 0.0124 | 0.0176 | 0.0257 | 0.0339 | 46% |
| Cd–O | 2.451 | 1 | 0.0058 | 0.0090 | 0.0149 | 0.0214 | 0.0313 | 0.0414 | 43% |
| Cd–O | 2.536 | 1 | 0.0113 | 0.0330 | 0.0628 | 0.0932 | 0.1390 | 0.1850 | −14% |
| Cd–O | 2.550 | 1 | 0.0098 | 0.0250 | 0.0468 | 0.0692 | 0.1030 | 0.1370 | −13% |
| Cd–O | 2.639 | 1 | 0.0190 | 0.0630 | 0.1224 | 0.1825 | 0.2729 | 0.3636 | −47% |
| Cd–O | 2.696 | 1 | 0.0133 | 0.0355 | 0.0674 | 0.1001 | 0.1493 | 0.1987 | 2% |
| Cd–O | 2.714 | 1 | 0.0209 | 0.0728 | 0.1420 | 0.2119 | 0.3171 | 0.4224 | −49% |
| Cd–O | 2.717 | 1 | 0.0113 | 0.0268 | 0.0500 | 0.0739 | 0.1100 | 0.1463 | −24% |
| Cd–O | 2.737 | 1 | 0.0141 | 0.0413 | 0.0791 | 0.1175 | 0.1756 | 0.2337 | −37% |
| Eu–O | 2.535 | 1 | 0.0038 | 0.0045 | 0.0064 | 0.0087 | 0.0123 | 0.0160 | 60% |
| Eu–O | 2.558 | 1 | 0.0040 | 0.0047 | 0.0066 | 0.0090 | 0.0127 | 0.0167 | 55% |
| Eu–O | 2.562 | 1 | 0.0042 | 0.0049 | 0.0069 | 0.0093 | 0.0133 | 0.0173 | 58% |
| Eu–O | 2.564 | 1 | 0.0043 | 0.0063 | 0.0099 | 0.0140 | 0.0203 | 0.0267 | 58% |
| Eu–O | 2.567 | 1 | 0.0044 | 0.0050 | 0.0070 | 0.0095 | 0.0136 | 0.0177 | 56% |
| Eu–O | 2.571 | 1 | 0.0043 | 0.0057 | 0.0088 | 0.0122 | 0.0176 | 0.0231 | 50% |
| Eu–O | 2.579 | 1 | 0.0040 | 0.0049 | 0.0071 | 0.0097 | 0.0138 | 0.0181 | 52% |
| Eu–O | 2.621 | 1 | 0.0044 | 0.0055 | 0.0081 | 0.0112 | 0.0161 | 0.0211 | 41% |
| Eu–O | 2.625 | 1 | 0.0044 | 0.0052 | 0.0074 | 0.0102 | 0.0145 | 0.0190 | 48% |
| Eu–O | 2.630 | 1 | 0.0047 | 0.0058 | 0.0087 | 0.0121 | 0.0174 | 0.0228 | 49% |
| Eu–O | 2.633 | 1 | 0.0048 | 0.0060 | 0.0088 | 0.0122 | 0.0176 | 0.0231 | 51% |
| Eu–O | 2.633 | 1 | 0.0046 | 0.0058 | 0.0087 | 0.0121 | 0.0174 | 0.0229 | 39% |
| Eu–O | 2.643 | 1 | 0.0049 | 0.0061 | 0.0091 | 0.0127 | 0.0183 | 0.0240 | 47% |
| Eu–O | 2.645 | 1 | 0.0050 | 0.0061 | 0.0090 | 0.0125 | 0.0180 | 0.0237 | 43% |
| Eu–O | 2.645 | 1 | 0.0047 | 0.0058 | 0.0085 | 0.0117 | 0.0168 | 0.0221 | 48% |
| Eu–O | 2.652 | 1 | 0.0051 | 0.0066 | 0.0100 | 0.0140 | 0.0203 | 0.0267 | 48% |
| Eu–O | 2.659 | 1 | 0.0051 | 0.0062 | 0.0093 | 0.0129 | 0.0187 | 0.0245 | 40% |
| Eu–O | 2.663 | 1 | 0.0050 | 0.0063 | 0.0096 | 0.0135 | 0.0195 | 0.0256 | 36% |
| Eu–O | 2.663 | 1 | 0.0048 | 0.0058 | 0.0086 | 0.0119 | 0.0171 | 0.0224 | 43% |
| Eu–O | 2.663 | 1 | 0.0050 | 0.0063 | 0.0097 | 0.0135 | 0.0195 | 0.0256 | 37% |
| Eu–O | 2.671 | 1 | 0.0049 | 0.0060 | 0.0090 | 0.0124 | 0.0179 | 0.0235 | 36% |
| Eu–O | 2.673 | 1 | 0.0044 | 0.0061 | 0.0095 | 0.0133 | 0.0192 | 0.0253 | 36% |
| Eu–O | 2.683 | 1 | 0.0057 | 0.0082 | 0.0133 | 0.0189 | 0.0276 | 0.0365 | 39% |
| Eu–O | 2.691 | 1 | 0.0052 | 0.0066 | 0.0100 | 0.0140 | 0.0203 | 0.0267 | 36% |
| Eu–O | 2.692 | 1 | 0.0051 | 0.0066 | 0.0101 | 0.0141 | 0.0204 | 0.0269 | 38% |
| Eu–O | 2.705 | 1 | 0.0057 | 0.0076 | 0.0120 | 0.0169 | 0.0247 | 0.0325 | 31% |
| Eu–O | 2.732 | 1 | 0.0052 | 0.0067 | 0.0104 | 0.0145 | 0.0210 | 0.0277 | 38% |
| Eu–O | 2.741 | 1 | 0.0058 | 0.0083 | 0.0135 | 0.0193 | 0.0282 | 0.0372 | 22% |
| Eu–O | 2.756 | 1 | 0.0067 | 0.0104 | 0.0174 | 0.0251 | 0.0369 | 0.0488 | 28% |
| Eu–O | 2.809 | 1 | 0.0072 | 0.0114 | 0.0194 | 0.0280 | 0.0413 | 0.0547 | 13% |
| Eu–O | 2.838 | 1 | 0.0068 | 0.0108 | 0.0183 | 0.0263 | 0.0387 | 0.0513 | 8% |
| Eu–O | 2.856 | 1 | 0.0071 | 0.0112 | 0.0190 | 0.0275 | 0.0404 | 0.0536 | 9% |
| Eu–O | 2.870 | 1 | 0.0075 | 0.0118 | 0.0203 | 0.0293 | 0.0432 | 0.0573 | 8% |
| Eu–O | 2.964 | 1 | 0.0096 | 0.0195 | 0.0355 | 0.0522 | 0.0775 | 0.1030 | −12% |
| Eu–O | 3.096 | 1 | 0.0079 | 0.0132 | 0.0229 | 0.0333 | 0.0492 | 0.0653 | −1% |

Where a shell is narrow, a measurement sees its thermal σ² and the static variance of its lengths added together. By kind, and split at any gap of over 0.2 Å, these are:

| Pair | Contacts in the primitive cell | Mean length (Å) | Static variance (Å²) | Thermal σ² at 20 K (Å²) | At 300 K | Range of lengths (Å) | Range of σ² at 300 K |
| --- | --- | --- | --- | --- | --- | --- | --- |
| Se–O | 36 | 1.695 | 0.0001 | 0.0016 | 0.0018 | 1.676 to 1.712 | 0.0017 to 0.0023 |
| Sr–O | 36 | 2.710 | 0.0220 | 0.0061 | 0.0219 | 2.549 to 3.152 | 0.0103 to 0.1363 |
| Cd–O | 25 | 2.401 | 0.0298 | 0.0070 | 0.0422 | 2.203 to 2.737 | 0.0062 to 0.2119 |
| Eu–O | 35 | 2.688 | 0.0140 | 0.0053 | 0.0165 | 2.535 to 3.096 | 0.0087 to 0.0522 |

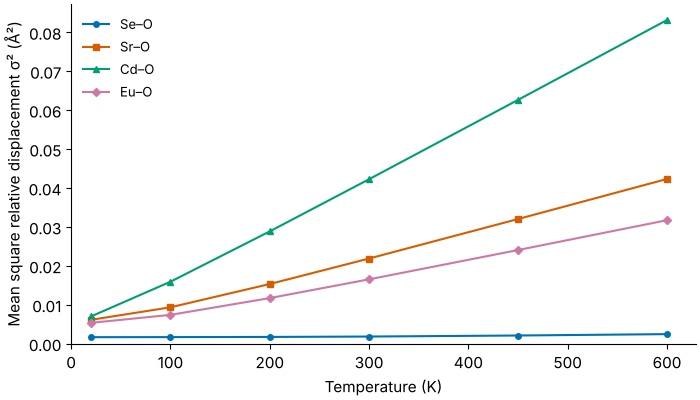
The mean σ² of each kind of near contact in F2. A stiff bond has a small value that rises slowly.

#### Pair distribution

Every pair within 13.5 Å adds a Gaussian of variance σ² at its distance. With ρᵢⱼ(r) the pairs of two elements per Å and per atom, each counted from both of its atoms, ρ the atoms per Å³ and w an element's weight, G(r) = Σ wᵢ·wⱼ·ρᵢⱼ(r)/(⟨w⟩²·r) − 4πr·ρ. Here ρ = 1/14.685. For X-rays w is taken as the atomic number, and for neutrons it is the natural element's scattering length in pymatgen's table. At 300 K, in 1/Å²:

| r (Å) | X-rays | neutrons |
| --- | --- | --- |
| 1.20 | −1.03 | −1.03 |
| 1.30 | −1.11 | −1.11 |
| 1.40 | −1.20 | −1.20 |
| 1.50 | −1.28 | −1.28 |
| 1.60 | −0.99 | −0.64 |
| 1.70 | 2.30 | 5.89 |
| 1.80 | −1.33 | −1.14 |
| 1.90 | −1.61 | −1.61 |
| 2.00 | −1.67 | −1.67 |
| 2.10 | −1.58 | −1.61 |
| 2.20 | −1.26 | −1.35 |
| 2.30 | −1.14 | −1.24 |
| 2.40 | −1.19 | −1.15 |
| 2.50 | −0.55 | 0.24 |
| 2.60 | 0.40 | 2.48 |
| 2.70 | 0.11 | 1.75 |
| 2.80 | −0.84 | 0.12 |
| 2.90 | −1.45 | −0.57 |
| 3.00 | −1.57 | −0.60 |
| 3.10 | −1.32 | −0.40 |
| 3.20 | −0.58 | −0.10 |
| 3.30 | 1.31 | 0.59 |
| 3.40 | 3.38 | 1.18 |
| 3.50 | 3.36 | 0.90 |
| 3.60 | 2.80 | 0.51 |
| 3.70 | 1.96 | 0.08 |
| 3.80 | 0.18 | −0.63 |
| 3.90 | −0.94 | −0.90 |
| 4.00 | −0.87 | −0.54 |
| 4.10 | −0.05 | 0.09 |
| 4.20 | 1.17 | 0.58 |
| 4.30 | 2.03 | 0.71 |
| 4.40 | 2.17 | 0.74 |
| 4.50 | 1.64 | 0.77 |
| 4.60 | 0.32 | 0.36 |
| 4.70 | −1.05 | −0.26 |
| 4.80 | −1.75 | −0.54 |
| 4.90 | −1.90 | −0.43 |
| 5.00 | −1.80 | −0.23 |
| 5.10 | −1.55 | −0.20 |
| 5.20 | −1.10 | −0.26 |
| 5.30 | −0.57 | −0.24 |
| 5.40 | −0.18 | −0.09 |
| 5.50 | −0.12 | 0.11 |
| 5.60 | −0.34 | 0.23 |
| 5.70 | −0.65 | 0.11 |
| 5.80 | −0.89 | −0.22 |
| 5.90 | −0.89 | −0.49 |
| 6.00 | −0.69 | −0.58 |
| 6.10 | −0.45 | −0.62 |
| 6.20 | −0.06 | −0.56 |
| 6.30 | 0.55 | −0.30 |
| 6.40 | 1.22 | 0.13 |
| 6.50 | 1.47 | 0.47 |
| 6.60 | 0.96 | 0.56 |
| 6.70 | 0.45 | 0.68 |
| 6.80 | 0.50 | 0.83 |
| 6.90 | 0.88 | 0.85 |
| 7.00 | 1.07 | 0.63 |
| 7.10 | 0.69 | 0.11 |
| 7.20 | 0.05 | −0.37 |
| 7.30 | −0.03 | −0.42 |
| 7.40 | 0.58 | −0.09 |
| 7.50 | 1.07 | 0.18 |
| 7.60 | 0.70 | 0.07 |
| 7.70 | −0.39 | −0.30 |
| 7.80 | −1.29 | −0.54 |
| 7.90 | −1.67 | −0.54 |
| 8.00 | −1.71 | −0.42 |

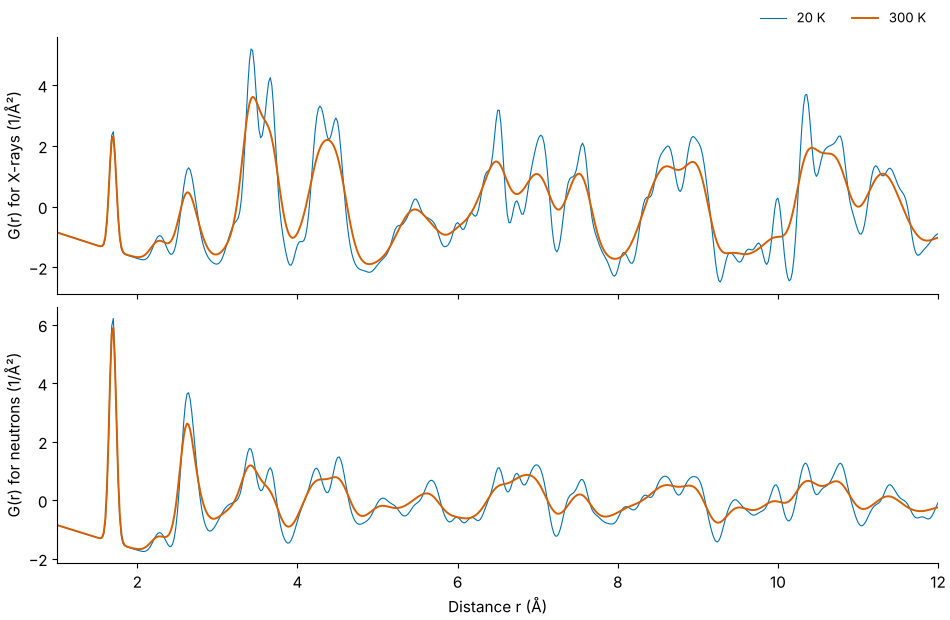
The reduced pair distribution function of F2 at 20 and 300 K, weighted for X-rays and for neutrons. The peaks' widths come from harmonic vibration alone, with no instrument's blur.

#### Kinetic energies and isotopes

An atom's kinetic energy K is half of its share of every mode's energy, and its mean force constant is its mass times its mean square angular frequency. K exceeds the classical 3kT/2 by an amount that, when hot, goes as the force constant over the mass, so among one element's sites the stiffest draws the heavy isotopes most. Modes too soft to count elsewhere are given their classical energy here. For a nominal isotope one unit heavier than the element's mean mass m, whether or not it has one, ln β = (K/kT − 3/2)/(m + 1), to first order in the mass. For the first site below at 300 K that is (53.978/25.852 − 1.5)/(16.00 + 1) = 34.59×10⁻³. Between two phases at equilibrium the difference of their 1000 ln β is the vibrational part of the fractionation, per thousand. In the heaviest elements the nucleus's size matters more.

| Element | Atoms | Nearest neighbour (Å) | K at 20 K (meV) | K at 300 K | K at 600 K | Force constant (N/m) | 1000 ln β at 300 K | At 600 K |
| --- | --- | --- | --- | --- | --- | --- | --- | --- |
| O | 1 | 1.695 | 38.961 | 53.978 | 86.038 | 225 | 34.59 | 9.65 |
| O | 1 | 1.697 | 40.066 | 54.901 | 86.563 | 239 | 36.69 | 10.25 |
| O | 1 | 1.708 | 39.203 | 53.778 | 85.849 | 219 | 34.13 | 9.44 |
| O | 1 | 1.680 | 38.595 | 54.487 | 86.419 | 236 | 35.75 | 10.08 |
| O | 1 | 1.681 | 38.253 | 54.108 | 86.192 | 230 | 34.88 | 9.83 |
| O | 1 | 1.706 | 38.457 | 54.074 | 86.087 | 226 | 34.81 | 9.71 |
| O | 1 | 1.681 | 38.653 | 54.527 | 86.440 | 237 | 35.84 | 10.11 |
| O | 1 | 1.712 | 37.153 | 53.029 | 85.443 | 208 | 32.43 | 8.97 |
| O | 1 | 1.711 | 36.842 | 52.904 | 85.382 | 207 | 32.15 | 8.90 |
| O | 1 | 1.707 | 39.153 | 53.922 | 85.941 | 221 | 34.46 | 9.54 |
| O | 1 | 1.692 | 38.598 | 54.183 | 86.186 | 229 | 35.05 | 9.82 |
| O | 1 | 1.676 | 39.204 | 54.560 | 86.455 | 237 | 35.91 | 10.12 |
| O | 1 | 1.694 | 39.672 | 54.540 | 86.356 | 233 | 35.87 | 10.01 |
| O | 1 | 1.691 | 40.099 | 54.571 | 86.383 | 234 | 35.94 | 10.04 |
| O | 1 | 1.710 | 38.625 | 53.986 | 86.005 | 223 | 34.61 | 9.61 |
| O | 1 | 1.701 | 39.333 | 54.153 | 86.102 | 226 | 34.99 | 9.72 |
| O | 1 | 1.699 | 39.697 | 54.318 | 86.208 | 229 | 35.36 | 9.84 |
| O | 1 | 1.701 | 39.558 | 54.204 | 86.136 | 227 | 35.10 | 9.76 |
| O | 1 | 1.709 | 39.528 | 54.095 | 86.026 | 224 | 34.85 | 9.64 |
| O | 1 | 1.695 | 40.241 | 54.533 | 86.328 | 232 | 35.85 | 9.98 |
| O | 1 | 1.696 | 40.295 | 54.550 | 86.346 | 233 | 35.89 | 10.00 |
| O | 1 | 1.692 | 40.427 | 54.638 | 86.396 | 234 | 36.09 | 10.06 |
| O | 1 | 1.678 | 37.806 | 53.930 | 86.103 | 228 | 34.48 | 9.72 |
| O | 1 | 1.690 | 37.444 | 53.533 | 85.837 | 220 | 33.57 | 9.42 |
| O | 1 | 1.689 | 40.430 | 54.738 | 86.470 | 236 | 36.32 | 10.14 |
| O | 1 | 1.694 | 40.552 | 54.790 | 86.492 | 237 | 36.43 | 10.17 |
| O | 1 | 1.692 | 40.196 | 54.617 | 86.400 | 235 | 36.04 | 10.06 |
| O | 1 | 1.701 | 38.858 | 53.774 | 85.894 | 221 | 34.12 | 9.49 |
| O | 1 | 1.692 | 37.296 | 53.450 | 85.780 | 218 | 33.39 | 9.36 |
| O | 1 | 1.682 | 38.201 | 54.059 | 86.161 | 229 | 34.77 | 9.79 |
| O | 1 | 1.687 | 40.421 | 54.809 | 86.526 | 238 | 36.48 | 10.21 |
| O | 1 | 1.712 | 39.585 | 53.848 | 85.871 | 219 | 34.29 | 9.46 |
| O | 1 | 1.694 | 40.141 | 54.516 | 86.328 | 232 | 35.81 | 9.98 |
| O | 1 | 1.689 | 40.179 | 54.701 | 86.464 | 236 | 36.23 | 10.13 |
| O | 1 | 1.688 | 36.858 | 53.421 | 85.790 | 219 | 33.32 | 9.37 |
| O | 1 | 1.689 | 37.183 | 53.458 | 85.799 | 219 | 33.41 | 9.38 |
| Se | 1 | 1.681 | 24.516 | 46.983 | 82.116 | 596 | 3.97 | 1.10 |
| Se | 1 | 1.676 | 24.949 | 47.375 | 82.364 | 630 | 4.16 | 1.16 |
| Se | 1 | 1.692 | 24.751 | 46.911 | 82.061 | 588 | 3.93 | 1.09 |
| Se | 1 | 1.681 | 24.863 | 47.186 | 82.242 | 613 | 4.07 | 1.13 |
| Se | 1 | 1.688 | 25.036 | 47.207 | 82.245 | 613 | 4.08 | 1.13 |
| Se | 1 | 1.694 | 24.741 | 46.904 | 82.059 | 588 | 3.93 | 1.09 |
| Se | 1 | 1.678 | 24.865 | 47.283 | 82.305 | 622 | 4.11 | 1.15 |
| Se | 1 | 1.682 | 24.606 | 46.962 | 82.098 | 593 | 3.96 | 1.10 |
| Se | 1 | 1.689 | 25.078 | 47.365 | 82.350 | 628 | 4.15 | 1.16 |
| Se | 1 | 1.689 | 25.074 | 47.210 | 82.246 | 613 | 4.08 | 1.13 |
| Se | 1 | 1.680 | 24.760 | 47.132 | 82.210 | 609 | 4.04 | 1.13 |
| Se | 1 | 1.687 | 25.089 | 47.338 | 82.334 | 626 | 4.14 | 1.16 |
| Sr | 1 | 2.549 | 11.752 | 40.164 | 78.258 | 98 | 0.61 | 0.15 |
| Sr | 1 | 2.571 | 12.062 | 40.191 | 78.271 | 100 | 0.62 | 0.16 |
| Sr | 1 | 2.588 | 11.931 | 40.150 | 78.250 | 97 | 0.60 | 0.15 |
| Sr | 1 | 2.571 | 11.560 | 40.075 | 78.212 | 92 | 0.57 | 0.14 |
| Cd | 1 | 2.203 | 9.936 | 40.057 | 78.210 | 117 | 0.44 | 0.11 |
| Cd | 1 | 2.238 | 9.935 | 39.971 | 78.164 | 109 | 0.41 | 0.10 |
| Cd | 1 | 2.278 | 10.584 | 40.030 | 78.192 | 114 | 0.43 | 0.11 |
| Cd | 1 | 2.263 | 10.255 | 39.985 | 78.170 | 110 | 0.41 | 0.10 |
| Eu | 1 | 2.567 | 8.898 | 39.579 | 77.960 | 98 | 0.20 | 0.05 |
| Eu | 1 | 2.558 | 9.344 | 39.674 | 78.009 | 110 | 0.23 | 0.06 |
| Eu | 1 | 2.535 | 9.138 | 39.621 | 77.982 | 103 | 0.21 | 0.05 |
| Eu | 1 | 2.579 | 8.850 | 39.553 | 77.948 | 95 | 0.20 | 0.05 |

### Limits

As a test, six supercells were drawn from the harmonic phonons' own distribution of displacements, with zero-point motion. This is the rms force that the harmonic constants miss in them, as a share of the whole, at the first of 100, 300 and 600 K where it passes 40%. The test's supercell is smaller than the phonons', and has harmonic constants of its own. A large share need not shift an element's mean frequency much.

| T (K) | All atoms of F2 | O | Se | Sr | Cd | Eu |
| --- | --- | --- | --- | --- | --- | --- |
| 300 | 38% | 40% | 28% | 37% | 74% | 30% |
| 600 | 57% | 59% | 41% | 51% | 89% | 49% |

The motion is harmonic, so the peaks are symmetric. These values have no error bar of their own. With the force constants interpolated between the supercell's own wave vectors, F2 has imaginary modes down to 0.72i THz, which are left out of any sum that meets them. At q = (1/2, 0, 1/2) in the conventional cell's reciprocal axes, interpolation gives 0.72i THz, and a supercell that holds that wave vector gives 0.73i THz. So the structure may distort when cold, and values that hang on the lowest modes are unsure. The potential has no spins, so magnetic order, its heat capacity and its coupling to the lattice are left out. In F2 57% of the rms force at 600 K isn't harmonic, so its values at that temperature and above are rough. For Cd in F2 74% of the rms force isn't harmonic at 300 K, so that element's motion is rough from there. No separate long-range electric term is added to the phonons, so the splitting of longitudinal from transverse optical modes is missing at Γ and rough near it. The Cd–O shell has no clear end, as the next distance after 2.737 Å is 2.972 Å. Neutrons are strongly absorbed by natural Cd and Eu, and that absorption is left out.

## Optical properties of SrEuCdSe3O9 in polymorph F2

Values are for ordering F2-80 (P1) alone. It stands for 99% of this polymorph's weight at 300 K, which includes any orderings that have no DFT of their own.

#### Set-up

The cell has 60 atoms, and these vectors in Å, which fix the axes x, y and z and all fractional coordinates: a₁ = (6.4497, -0.0017, -0.0017); a₂ = (2.6205, 10.0172, 0.0008); a₃ = (3.1726, -0.7629, 13.4436). The ground state is that of r²SCAN+rVV10 in VASP, at 600 eV on a 3×2×2 mesh, with 444 valence electrons. A Hubbard U − J of 5.8 eV on the f shell of Eu is added, as calculated in VASP for this composition, chosen within the range tried to match HSE06's gap, and the structure is kept as it was relaxed, without a U and with the relaxation's own spins. The spins are parallel, as in the relaxation, which need not be the lowest order.

```
       N       E                     dE             d eps       ncg     rms          rms(c)
DAV:   1     0.685004315987E+04    0.68500E+04   -0.21362E+05  9760   0.187E+03
DAV:   2     0.529649334410E+03   -0.63204E+04   -0.57352E+04 13300   0.826E+02
DAV:   3    -0.816054030003E+03   -0.13457E+04   -0.12703E+04 15250   0.334E+02
DAV:   4    -0.953358586144E+03   -0.13730E+03   -0.13366E+03 15930   0.114E+02
DAV:   5    -0.963075887638E+03   -0.97173E+01   -0.95658E+01 16510   0.310E+01
DAV:   6    -0.963832932084E+03   -0.75704E+00   -0.75094E+00 16850   0.844E+00    0.840E+01
DAV:   7    -0.803289682485E+03    0.16054E+03   -0.49187E+01 14610   0.281E+01    0.553E+01
DAV:   8    -0.791057191184E+03    0.12232E+02   -0.11374E+02 15330   0.336E+01    0.465E+01
DAV:   9    -0.793226432535E+03   -0.21692E+01   -0.15476E+01 16120   0.115E+01    0.406E+01
DAV:  10    -0.792877586919E+03    0.34885E+00   -0.18872E+00 16130   0.657E+00    0.363E+01
DAV:  11    -0.793259776708E+03   -0.38219E+00   -0.61118E+00 15070   0.134E+01    0.309E+01
DAV:  12    -0.792946500691E+03    0.31328E+00   -0.19596E+00 15120   0.589E+00    0.120E+01
DAV:  13    -0.792846356109E+03    0.10014E+00   -0.54897E-01 17870   0.244E+00    0.664E+00
DAV:  14    -0.792818054746E+03    0.28301E-01   -0.29787E-01 17220   0.183E+00    0.353E+00
DAV:  15    -0.792818759615E+03   -0.70487E-03   -0.11180E-01 18120   0.108E+00    0.194E+00
DAV:  16    -0.792818692085E+03    0.67530E-04   -0.54121E-02 19050   0.711E-01    0.163E+00
DAV:  17    -0.792818562759E+03    0.12933E-03   -0.31969E-02 18820   0.525E-01    0.926E-01
DAV:  18    -0.792817529651E+03    0.10331E-02   -0.15883E-02 18450   0.393E-01    0.342E-01
DAV:  19    -0.792816884041E+03    0.64561E-03   -0.10098E-02 18340   0.324E-01    0.206E-01
DAV:  20    -0.792816613928E+03    0.27011E-03   -0.61438E-03 18690   0.276E-01    0.149E-01
DAV:  21    -0.792816801715E+03   -0.18779E-03   -0.42926E-03 17500   0.181E-01    0.162E-01
DAV:  22    -0.792817014003E+03   -0.21229E-03   -0.21432E-03 17350   0.106E-01    0.200E-01
DAV:  23    -0.792817144349E+03   -0.13035E-03   -0.12445E-03 14370   0.565E-02    0.206E-01
DAV:  24    -0.792817222555E+03   -0.78207E-04   -0.79364E-04 12110   0.490E-02    0.213E-01
DAV:  25    -0.792817265232E+03   -0.42677E-04   -0.44038E-04  9070   0.344E-02    0.204E-01
DAV:  26    -0.792817268497E+03   -0.32649E-05   -0.28401E-04  8580   0.463E-02    0.146E-01
DAV:  27    -0.792817225893E+03    0.42605E-04   -0.33543E-04 13880   0.675E-02    0.765E-02
DAV:  28    -0.792817198370E+03    0.27523E-04   -0.16643E-04 11430   0.561E-02    0.705E-02
DAV:  29    -0.792817198929E+03   -0.55885E-06   -0.11654E-04 10330   0.384E-02
   1 F= -.79281720E+03 E0= -.79281720E+03  d E =-.274181E-32  mag=    28.0000
```

Its density was then held while many empty bands were found on other meshes. ε₂ is the sum of the squared dipoles of all the vertical transitions at each energy, broadened by Gaussians of 0.1 eV, since tetrahedra need too much memory in so large a cell. This treats electrons and holes as independent, so it has no excitons, no local fields and no transitions that need a phonon. These are the optical run's main settings.

```
ENCUT = 600
NBANDS = 482
ISMEAR = 0
SIGMA = 0.1
ISPIN = 2
LDAU = True
LDAUL = -1 -1 -1 -1 3
LDAUU = 0.0 0.0 0.0 0.0 5.8
METAGGA = R2SCAN
LUSE_VDW = True
BPARAM = 11.95
CPARAM = 0.0093
ICHARG = 11
LOPTICS = True
OMEGAMAX = 120
NEDOS = 12001
CSHIFT = 1e-06
```

#### Convergence

On the 2×1×1 mesh VASP's real part begins with the static tensor:

```
  frequency dependent      REAL DIELECTRIC FUNCTION (independent particle, no local field effects) density-density
     E(ev)        X           Y           Z
    0.000000    3.729949    4.070898    4.091517
```

On the 3×2×2 mesh VASP's real part begins with the static tensor:

```
  frequency dependent      REAL DIELECTRIC FUNCTION (independent particle, no local field effects) density-density
     E(ev)        X           Y           Z
    0.000000    3.737798    4.069731    4.110954
```

| Mesh | Distinct points | Bands | Complete to (eV) | Least direct gap (eV) | ε₁(0) along x | Along y | Along z | Mean |
| --- | --- | --- | --- | --- | --- | --- | --- | --- |
| 2×1×1 | 2 | 510 | 22.44 | 1.325 | 3.729 | 4.071 | 4.091 | 3.964 |
| 3×2×2 | 8 | 540 | 24.14 | 1.310 | 3.737 | 4.069 | 4.111 | 3.972 |

A run is complete up to its top band's lowest level, measured from the valence top. VASP rounds the number of bands up to suit its processors, so two meshes can have unlike numbers. The finer mesh is the one used from here on. As a check, the static limit was also summed directly from the dipoles at the mesh's points, as ε = 1 + (8π e²/V) Σ w r²/ΔE, where r² is the squared dipole as a mean over x, y and z, with e² = 14.400 eV Å, V = 868.69 Å³ and w each point's weight with its spins. That gives 3.972, against 3.973 from VASP. Up to 20 eV, where both runs are complete, this sum is 3.698 on the coarser mesh and 3.691 on the finer. The table shows how this sum and the oscillator strengths build up with the transitions' energy.

| Up to (eV) | ε₁(0) so far | Electrons' worth of strength |
| --- | --- | --- |
| 2 | 1.067 | 0.12 |
| 3 | 1.102 | 0.25 |
| 4 | 1.126 | 0.44 |
| 5 | 1.299 | 2.80 |
| 6 | 1.662 | 9.74 |
| 7 | 1.978 | 18.14 |
| 8 | 2.262 | 28.16 |
| 9 | 2.510 | 39.46 |
| 10 | 2.767 | 54.10 |
| 12 | 3.147 | 82.70 |
| 14 | 3.362 | 105.25 |
| 16 | 3.505 | 125.41 |
| 18 | 3.613 | 145.06 |
| 20 | 3.691 | 162.76 |
| 22 | 3.756 | 180.72 |
| 24 | 3.833 | 206.47 |
| 26 | 3.909 | 236.32 |
| 28 | 3.940 | 250.25 |
| 30 | 3.954 | 257.45 |
| all | 3.972 | 271.05 |

A complete set of bands would give about the cell's 444 electrons, so 173 are missing, all in transitions above 24.14 eV. One electron's strength at the energy ΔE adds (4π e² ħ²/mV)/ΔE² = 1.59 eV²/ΔE² to the static permittivity. So the permittivity here is too low, by at most 173 × 1.59/24.14² = 0.47, and by less as far as those transitions lie higher.

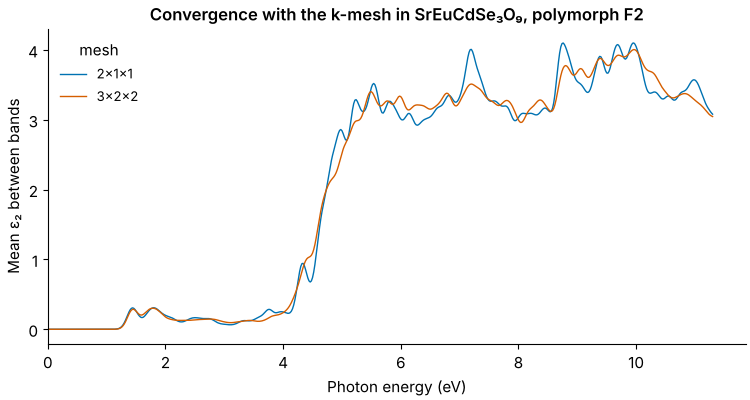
The mean ε₂ of transitions between bands on each k-mesh, as calculated, with no shift and no further smoothing.

#### The gap

The band edges were sought on the finer mesh and in a further run at the held density, at Γ and at the points where the band edges lay without a U. These are VASP's levels in eV round the gap, where the edges and the least direct gap lie.

```
 spin component 1
 k-point     2 :       0.5000    0.0000    0.0000
  band No.  band energies     occupation
    235       5.5542      1.00000
    236       5.6124      1.00000
    237       6.9378      0.00000
    238       7.2118      0.00000
 spin component 1
 k-point     1 :       0.0000    0.5000    0.0000
  band No.  band energies     occupation
    235       5.5577      1.00000
    236       5.6022      1.00000
    237       6.9124      0.00000
    238       7.1310      0.00000
```

So r²SCAN+rVV10+U has the valence top at (0.5, 0, 0), spin 1 and the conduction bottom at (0, 0.5, 0), spin 1, and its gap is 6.9124 − 5.6124 = 1.300 eV. The least direct gap is 1.310 eV, at (0, 0.5, 0), spin 1.

A semilocal functional tends to make gaps too narrow, so the levels were calculated again in the hybrid HSE06, with no U. A gap needs fewer k-points than a spectrum does. It was run at 500 eV on a 2×2×1 mesh, with the points where the band edges lay without a U added at no weight where the mesh lacks them. r²SCAN+U was run first with the same settings and no rVV10, to give the starting orbitals and a gap to compare with.

```
 spin component 1
 k-point     1 :       0.0000    0.0000    0.0000
  band No.  band energies     occupation
    235       5.5806      1.00000
    236       5.6281      1.00000
    237       6.9735      0.00000
    238       7.2291      0.00000
 k-point     2 :       0.5000    0.0000    0.0000
  band No.  band energies     occupation
    235       5.5781      1.00000
    236       5.6359      1.00000
    237       6.9728      0.00000
    238       7.2479      0.00000
 k-point     3 :       0.0000    0.5000    0.0000
  band No.  band energies     occupation
    235       5.5815      1.00000
    236       5.6256      1.00000
    237       6.9478      0.00000
    238       7.1672      0.00000
 k-point     4 :       0.5000    0.5000    0.0000
  band No.  band energies     occupation
    235       5.5793      1.00000
    236       5.6350      1.00000
    237       7.0148      0.00000
    238       7.2536      0.00000
 k-point     5 :       0.0000    0.3333    0.0000
  band No.  band energies     occupation
    235       5.5813      1.00000
    236       5.6262      1.00000
    237       6.9540      0.00000
    238       7.1770      0.00000
 spin component 2
 k-point     1 :       0.0000    0.0000    0.0000
  band No.  band energies     occupation
    207       2.7991      1.00000
    208       3.0194      1.00000
    209       6.9894      0.00000
    210       7.2338      0.00000
 k-point     2 :       0.5000    0.0000    0.0000
  band No.  band energies     occupation
    207       2.9344      1.00000
    208       3.1950      1.00000
    209       6.9849      0.00000
    210       7.2646      0.00000
 k-point     3 :       0.0000    0.5000    0.0000
  band No.  band energies     occupation
    207       2.8939      1.00000
    208       3.0099      1.00000
    209       6.9631      0.00000
    210       7.1824      0.00000
 k-point     4 :       0.5000    0.5000    0.0000
  band No.  band energies     occupation
    207       3.0408      1.00000
    208       3.1061      1.00000
    209       7.0252      0.00000
    210       7.2909      0.00000
 k-point     5 :       0.0000    0.3333    0.0000
  band No.  band energies     occupation
    207       2.8720      1.00000
    208       3.0135      1.00000
    209       6.9697      0.00000
    210       7.1894      0.00000
```

Its gap is 6.9478 − 5.6359 = 1.312 eV, and its least direct gap among these few points 1.322 eV. The hybrid then took these settings and cycles.

```
ENCUT = 500
NBANDS = 272
ISPIN = 2
GGA = PE
LHFCALC = True
HFSCREEN = 0.20787
PRECFOCK = Fast
```

```
       N       E                     dE             d eps       ncg     rms          rms(c)
DAV:   1    -0.521199337841E+03   -0.52120E+03   -0.92777E+00  5872   0.111E+01    0.811E+00
DAV:   2    -0.521365582606E+03   -0.16624E+00   -0.11316E+00  9056   0.404E+00    0.101E+01
DAV:   3    -0.521367249048E+03   -0.16664E-02   -0.88140E-02  9392   0.897E-01    0.856E+00
DAV:   4    -0.521361660703E+03    0.55883E-02   -0.15132E-02  7520   0.350E-01    0.685E+00
DAV:   5    -0.521358112568E+03    0.35481E-02   -0.50133E-03  5152   0.231E-01    0.523E+00
DAV:   6    -0.521356203743E+03    0.19088E-02   -0.28033E-03  4608   0.194E-01    0.396E+00
DAV:   7    -0.521355226352E+03    0.97739E-03   -0.16951E-03  4144   0.208E-01    0.299E+00
DAV:   8    -0.521354749786E+03    0.47657E-03   -0.15291E-03  3920   0.184E-01
   1 F= -.52135475E+03 E0= -.52135475E+03  d E =-.257874E-25  mag=    28.0000
```

These are its levels at every point that was run.

```
 spin component 1
 k-point     1 :       0.0000    0.0000    0.0000
  band No.  band energies     occupation
    235       5.9616      1.00000
    236       6.0076      1.00000
    237       7.3232      0.00000
    238       7.5891      0.00000
 k-point     2 :       0.5000    0.0000    0.0000
  band No.  band energies     occupation
    235       5.9619      1.00000
    236       6.0172      1.00000
    237       7.3145      0.00000
    238       7.6007      0.00000
 k-point     3 :       0.0000    0.5000    0.0000
  band No.  band energies     occupation
    235       5.9626      1.00000
    236       6.0052      1.00000
    237       7.2966      0.00000
    238       7.5207      0.00000
 k-point     4 :       0.5000    0.5000    0.0000
  band No.  band energies     occupation
    235       5.9635      1.00000
    236       6.0159      1.00000
    237       7.3652      0.00000
    238       7.6086      0.00000
 k-point     5 :       0.0000    0.3333    0.0000
  band No.  band energies     occupation
    235       5.9623      1.00000
    236       6.0058      1.00000
    237       7.3031      0.00000
    238       7.5308      0.00000
 spin component 2
 k-point     1 :       0.0000    0.0000    0.0000
  band No.  band energies     occupation
    207       2.1662      1.00000
    208       2.4491      1.00000
    209       7.3445      0.00000
    210       7.5927      0.00000
 k-point     2 :       0.5000    0.0000    0.0000
  band No.  band energies     occupation
    207       2.3277      1.00000
    208       2.6137      1.00000
    209       7.3316      0.00000
    210       7.6210      0.00000
 k-point     3 :       0.0000    0.5000    0.0000
  band No.  band energies     occupation
    207       2.2944      1.00000
    208       2.4272      1.00000
    209       7.3169      0.00000
    210       7.5385      0.00000
 k-point     4 :       0.5000    0.5000    0.0000
  band No.  band energies     occupation
    207       2.4542      1.00000
    208       2.5198      1.00000
    209       7.3798      0.00000
    210       7.6557      0.00000
 k-point     5 :       0.0000    0.3333    0.0000
  band No.  band energies     occupation
    207       2.2671      1.00000
    208       2.4333      1.00000
    209       7.3238      0.00000
    210       7.5448      0.00000
```

The valence top lies at (0.5, 0, 0) in spin 1 and the conduction bottom at (0, 0.5, 0) in spin 1, so the gap is 7.2966 − 6.0172 = 1.279 eV. Among these points the least direct gap is 1.291 eV, at (0, 0.5, 0). At the same settings the hybrid thus changes the gap by -0.032 eV. Those settings, with no rVV10, a lower cutoff and fewer points, take the gap from r²SCAN+rVV10+U's 1.300 to 1.312 eV, which no error bar here covers. Against the gap of the spectrum's own bands, HSE06's lies 1.3000 − 1.2794 = 0.0206 eV lower. Moving all their empty levels down by that puts their least direct gap at 1.310 − 0.021 = 1.29 eV.

U was chosen so that r²SCAN+U gives HSE06's gap in this composition, so the two gaps agree largely by construction.

These are the gaps within each spin, from the levels of those two runs.

| Spin | r²SCAN+U (eV) | HSE06 (eV) | Change |
| --- | --- | --- | --- |
| 1 | 1.312 | 1.279 | -0.033 |
| 2 | 3.768 | 4.703 | +0.935 |

So one shift doesn't suit every transition. The table of error bars also has the values with all of them moved by 0.935 eV, which shows what that could do to the permittivity and index, and doesn't apply to the edge.

For an error bar both were run again on a 2×1×1 mesh. First r²SCAN+U, then HSE06:

```
 spin component 1
 k-point     2 :       0.5000    0.0000    0.0000
  band No.  band energies     occupation
    235       5.5805      1.00000
    236       5.6366      1.00000
    237       6.9724      0.00000
    238       7.2478      0.00000
 spin component 1
 k-point     3 :       0.0000    0.3333    0.0000
  band No.  band energies     occupation
    235       5.5834      1.00000
    236       5.6273      1.00000
    237       6.9535      0.00000
    238       7.1771      0.00000
```

```
 spin component 1
 k-point     2 :       0.5000    0.0000    0.0000
  band No.  band energies     occupation
    235       5.9641      1.00000
    236       6.0162      1.00000
    237       7.3150      0.00000
    238       7.6014      0.00000
 spin component 1
 k-point     3 :       0.0000    0.3333    0.0000
  band No.  band energies     occupation
    235       5.9652      1.00000
    236       6.0069      1.00000
    237       7.3016      0.00000
    238       7.5303      0.00000
```

Here the gaps are 6.9535 − 5.6366 = 1.317 eV and 7.3016 − 6.0162 = 1.285 eV, so the hybrid's change is -0.031 eV. HSE06's gaps on the two meshes differ by |1.2794 − 1.2854| = 0.0060 eV.

Heavy atoms' orbitals make up part of the band edges, so r²SCAN+U was also run with spinors and spin–orbit coupling, self-consistently on a 2×1×1 mesh with the points where the band edges lay without a U added, and with the spins along z. Without the coupling it gave edges that are already printed above. These are the edges with it, where each level holds one electron.

```
 k-point     2 :       0.5000    0.0000    0.0000
  band No.  band energies     occupation
    441       5.7501      1.00000
    442       5.7584      1.00000
    443       5.7880      1.00000
    444       5.8421      1.00000
    445       6.9692      0.00000
    446       6.9816      0.00000
    447       7.2435      0.00000
    448       7.2599      0.00000
 k-point     3 :       0.0000    0.3333    0.0000
  band No.  band energies     occupation
    441       5.7483      1.00000
    442       5.7527      1.00000
    443       5.7835      1.00000
    444       5.8373      1.00000
    445       6.9503      0.00000
    446       6.9677      0.00000
    447       7.1698      0.00000
    448       7.1881      0.00000
```

The gap goes from 6.9535 − 5.6366 = 1.317 eV to 6.9503 − 5.8421 = 1.108 eV, a change of -0.209 eV. Added to HSE06's gap, that gives 1.07 eV. The spectrum below leaves the coupling out.

#### Which transitions are allowed

A transition's oscillator strength along an axis is f = ΔE |r|² / (ħ²/2m), with r the dipole between its two states, read from VASP's file WAVEDER. It is added up over degenerate levels, for one spin. ħ²/2m is 3.810 eV Å². Here and below, physical constants are CODATA's. V1 is the highest filled band and C1 the lowest empty one. Here a transition counts as allowed if f reaches 0.05 along some axis, as forbidden if it stays under 0.001, and as weak in between. These are the lowest at the points of the further run, among those from at most the 11 highest filled bands to at most the 7 lowest empty ones, with r²SCAN+rVV10+U's own energies.

At (0, 0.5, 0):

| ΔE (eV) | Spin | From | To | r² along x, y, z (Å²) | f along x | f along y | f along z | Kind |
| --- | --- | --- | --- | --- | --- | --- | --- | --- |
| 1.310 | 1 | V1 (Eu f 98%) | C1 (O p 43%, Se p 28% and Se d 14%) | 0.0039, 0.0024, 0.0004 | 0.0014 | 0.0008 | 0.0001 | weak |
| 1.355 | 1 | V2 (Eu f 98%) | C1 (O p 43%, Se p 28% and Se d 14%) | 0.0026, 0.0001, 0.0042 | 0.0009 | 0.0001 | 0.0015 | weak |
| 1.361 | 1 | V3 (Eu f 98%) | C1 (O p 43%, Se p 28% and Se d 14%) | 0.0255, 0.0017, 0.0009 | 0.0091 | 0.0006 | 0.0003 | weak |
| 1.370 | 1 | V4 (Eu f 99%) | C1 (O p 43%, Se p 28% and Se d 14%) | 0.0067, 0.0008, 0.0008 | 0.0024 | 0.0003 | 0.0003 | weak |
| 1.391 | 1 | V5 (Eu f 99%) | C1 (O p 43%, Se p 28% and Se d 14%) | 0.0067, 0.0002, 0.0000 | 0.0024 | 0.0001 | 0.0000 | weak |
| 1.401 | 1 | V6 (Eu f 99%) | C1 (O p 43%, Se p 28% and Se d 14%) | 0.0376, 0.0000, 0.0010 | 0.0138 | 0.0000 | 0.0004 | weak |
| 1.406 | 1 | V7 (Eu f 99%) | C1 (O p 43%, Se p 28% and Se d 14%) | 0.0001, 0.0000, 0.0034 | 0.0000 | 0.0000 | 0.0013 | weak |
| 1.412 | 1 | V8 (Eu f 98%) | C1 (O p 43%, Se p 28% and Se d 14%) | 0.0142, 0.0009, 0.0024 | 0.0052 | 0.0003 | 0.0009 | weak |
| 1.421 | 1 | V9 (Eu f 99%) | C1 (O p 43%, Se p 28% and Se d 14%) | 0.0119, 0.0000, 0.0009 | 0.0044 | 0.0000 | 0.0003 | weak |
| 1.431 | 1 | V10 (Eu f 99%) | C1 (O p 43%, Se p 28% and Se d 14%) | 0.0230, 0.0076, 0.0043 | 0.0086 | 0.0029 | 0.0016 | weak |
| 1.433 | 1 | V11 (Eu f 99%) | C1 (O p 43%, Se p 28% and Se d 14%) | 0.0000, 0.0015, 0.0002 | 0.0000 | 0.0006 | 0.0001 | forbidden |
| 1.529 | 1 | V1 (Eu f 98%) | C2 (O p 41%, Se p 30% and Se d 14%) | 0.0001, 0.0003, 0.0003 | 0.0000 | 0.0001 | 0.0001 | forbidden |

At (0.5, 0, 0):

| ΔE (eV) | Spin | From | To | r² along x, y, z (Å²) | f along x | f along y | f along z | Kind |
| --- | --- | --- | --- | --- | --- | --- | --- | --- |
| 1.325 | 1 | V1 (Eu f 98%) | C1 (O p 45%, Se p 27% and Se d 13%) | 0.0206, 0.0116, 0.0017 | 0.0072 | 0.0040 | 0.0006 | weak |
| 1.384 | 1 | V2 (Eu f 99%) | C1 (O p 45%, Se p 27% and Se d 13%) | 0.0014, 0.0060, 0.0007 | 0.0005 | 0.0022 | 0.0003 | weak |
| 1.392 | 1 | V3 (Eu f 98%) | C1 (O p 45%, Se p 27% and Se d 13%) | 0.0760, 0.0304, 0.0116 | 0.0278 | 0.0111 | 0.0042 | weak |
| 1.403 | 1 | V4 (Eu f 99%) | C1 (O p 45%, Se p 27% and Se d 13%) | 0.0007, 0.0015, 0.0008 | 0.0002 | 0.0006 | 0.0003 | forbidden |
| 1.411 | 1 | V5 (Eu f 99%) | C1 (O p 45%, Se p 27% and Se d 13%) | 0.0049, 0.0032, 0.0009 | 0.0018 | 0.0012 | 0.0003 | weak |
| 1.426 | 1 | V6 (Eu f 98%) | C1 (O p 45%, Se p 27% and Se d 13%) | 0.0000, 0.0002, 0.0047 | 0.0000 | 0.0001 | 0.0018 | weak |
| 1.431 | 1 | V7 (Eu f 99%) | C1 (O p 45%, Se p 27% and Se d 13%) | 0.0099, 0.0001, 0.0025 | 0.0037 | 0.0000 | 0.0009 | weak |
| 1.437 | 1 | V8 (Eu f 99%) | C1 (O p 45%, Se p 27% and Se d 13%) | 0.0001, 0.0015, 0.0000 | 0.0000 | 0.0006 | 0.0000 | forbidden |
| 1.441 | 1 | V9 (Eu f 98%) | C1 (O p 45%, Se p 27% and Se d 13%) | 0.0000, 0.0115, 0.0141 | 0.0000 | 0.0044 | 0.0053 | weak |
| 1.452 | 1 | V10 (Eu f 99%) | C1 (O p 45%, Se p 27% and Se d 13%) | 0.0233, 0.0002, 0.0002 | 0.0089 | 0.0001 | 0.0001 | weak |
| 1.463 | 1 | V11 (Eu f 99%) | C1 (O p 45%, Se p 27% and Se d 13%) | 0.0012, 0.0000, 0.0000 | 0.0005 | 0.0000 | 0.0000 | forbidden |
| 1.599 | 1 | V1 (Eu f 98%) | C2 (O p 42%, Se p 28% and Se d 13%) | 0.0002, 0.0003, 0.0076 | 0.0001 | 0.0001 | 0.0032 | weak |

At (0, 0.333, 0):

| ΔE (eV) | Spin | From | To | r² along x, y, z (Å²) | f along x | f along y | f along z | Kind |
| --- | --- | --- | --- | --- | --- | --- | --- | --- |
| 1.316 | 1 | V1 (Eu f 98%) | C1 (O p 44%, Se p 28% and Se d 14%) | 0.0066, 0.0025, 0.0004 | 0.0023 | 0.0009 | 0.0001 | weak |
| 1.361 | 1 | V2 (Eu f 98%) | C1 (O p 44%, Se p 28% and Se d 14%) | 0.0019, 0.0000, 0.0033 | 0.0007 | 0.0000 | 0.0012 | weak |
| 1.368 | 1 | V3 (Eu f 98%) | C1 (O p 44%, Se p 28% and Se d 14%) | 0.0256, 0.0019, 0.0009 | 0.0092 | 0.0007 | 0.0003 | weak |
| 1.377 | 1 | V4 (Eu f 98%) | C1 (O p 44%, Se p 28% and Se d 14%) | 0.0078, 0.0010, 0.0008 | 0.0028 | 0.0004 | 0.0003 | weak |
| 1.397 | 1 | V5 (Eu f 99%) | C1 (O p 44%, Se p 28% and Se d 14%) | 0.0098, 0.0003, 0.0002 | 0.0036 | 0.0001 | 0.0001 | weak |
| 1.406 | 1 | V6 (Eu f 99%) | C1 (O p 44%, Se p 28% and Se d 14%) | 0.0403, 0.0000, 0.0013 | 0.0149 | 0.0000 | 0.0005 | weak |
| 1.412 | 1 | V7 (Eu f 99%) | C1 (O p 44%, Se p 28% and Se d 14%) | 0.0014, 0.0002, 0.0032 | 0.0005 | 0.0001 | 0.0012 | weak |
| 1.417 | 1 | V8 (Eu f 99%) | C1 (O p 44%, Se p 28% and Se d 14%) | 0.0111, 0.0015, 0.0016 | 0.0041 | 0.0005 | 0.0006 | weak |
| 1.427 | 1 | V9 (Eu f 99%) | C1 (O p 44%, Se p 28% and Se d 14%) | 0.0138, 0.0000, 0.0009 | 0.0052 | 0.0000 | 0.0003 | weak |
| 1.437 | 1 | V10 (Eu f 99%) | C1 (O p 44%, Se p 28% and Se d 14%) | 0.0228, 0.0092, 0.0035 | 0.0086 | 0.0035 | 0.0013 | weak |
| 1.439 | 1 | V11 (Eu f 99%) | C1 (O p 44%, Se p 28% and Se d 14%) | 0.0002, 0.0014, 0.0003 | 0.0001 | 0.0005 | 0.0001 | forbidden |
| 1.537 | 1 | V1 (Eu f 98%) | C2 (O p 41%, Se p 30% and Se d 13%) | 0.0011, 0.0003, 0.0005 | 0.0004 | 0.0001 | 0.0002 | forbidden |

At Γ:

| ΔE (eV) | Spin | From | To | r² along x, y, z (Å²) | f along x | f along y | f along z | Kind |
| --- | --- | --- | --- | --- | --- | --- | --- | --- |
| 1.334 | 1 | V1 (Eu f 98%) | C1 (O p 44%, Se p 27% and Se d 14%) | 0.0170, 0.0022, 0.0001 | 0.0059 | 0.0008 | 0.0000 | weak |
| 1.382 | 1 | V2 (Eu f 98%) | C1 (O p 44%, Se p 27% and Se d 14%) | 0.0002, 0.0008, 0.0010 | 0.0001 | 0.0003 | 0.0004 | forbidden |
| 1.392 | 1 | V3 (Eu f 98%) | C1 (O p 44%, Se p 27% and Se d 14%) | 0.0234, 0.0011, 0.0002 | 0.0085 | 0.0004 | 0.0001 | weak |
| 1.396 | 1 | V4 (Eu f 98%) | C1 (O p 44%, Se p 27% and Se d 14%) | 0.0151, 0.0009, 0.0012 | 0.0056 | 0.0003 | 0.0004 | weak |
| 1.413 | 1 | V5 (Eu f 99%) | C1 (O p 44%, Se p 27% and Se d 14%) | 0.0251, 0.0013, 0.0007 | 0.0093 | 0.0005 | 0.0003 | weak |
| 1.423 | 1 | V6 (Eu f 99%) | C1 (O p 44%, Se p 27% and Se d 14%) | 0.0415, 0.0001, 0.0009 | 0.0155 | 0.0000 | 0.0003 | weak |
| 1.431 | 1 | V7 (Eu f 98%) | C1 (O p 44%, Se p 27% and Se d 14%) | 0.0067, 0.0000, 0.0017 | 0.0025 | 0.0000 | 0.0006 | weak |
| 1.434 | 1 | V8 (Eu f 99%) | C1 (O p 44%, Se p 27% and Se d 14%) | 0.0019, 0.0011, 0.0001 | 0.0007 | 0.0004 | 0.0000 | forbidden |
| 1.447 | 1 | V9 (Eu f 99%) | C1 (O p 44%, Se p 27% and Se d 14%) | 0.0226, 0.0001, 0.0011 | 0.0086 | 0.0000 | 0.0004 | weak |
| 1.456 | 1 | V10 (Eu f 99%) | C1 (O p 44%, Se p 27% and Se d 14%) | 0.0207, 0.0132, 0.0017 | 0.0079 | 0.0050 | 0.0006 | weak |
| 1.459 | 1 | V11 (Eu f 99%) | C1 (O p 44%, Se p 27% and Se d 14%) | 0.0013, 0.0009, 0.0002 | 0.0005 | 0.0004 | 0.0001 | forbidden |
| 1.585 | 1 | V1 (Eu f 98%) | C2 (O p 36%, Se p 29% and Se d 12%) | 0.0187, 0.0045, 0.0010 | 0.0078 | 0.0019 | 0.0004 | weak |

The lowest transition, at (0, 0.5, 0), goes from Eu f 98% to O p 43%, Se p 28% and Se d 14%. It is weak, with f = 0.001 along x. None of the transitions listed is allowed.

#### The spectrum

These are rows of VASP's imaginary part, every 0.1 eV and then every 0.5, on the 3×2×2 mesh, from just under the gap, before any shift.

```
  frequency dependent IMAGINARY DIELECTRIC FUNCTION (independent particle, no local field effects) density-density
     E(ev)      X         Y         Z
    1.100000    0.000242    0.000093    0.000027
    1.200000    0.013146    0.004415    0.001700
    1.300000    0.158639    0.047891    0.024801
    1.400000    0.502269    0.148341    0.098022
    1.500000    0.484619    0.148482    0.143974
    1.600000    0.338205    0.111208    0.165622
    1.700000    0.405186    0.172421    0.235789
    1.800000    0.432019    0.206060    0.266398
    1.900000    0.348731    0.176753    0.233362
    2.000000    0.226603    0.133162    0.170545
    2.100000    0.174215    0.110428    0.138043
    2.200000    0.158715    0.106754    0.119591
    2.300000    0.147947    0.113563    0.120615
    2.400000    0.143057    0.116105    0.125486
    2.500000    0.141668    0.113570    0.144892
    2.600000    0.135412    0.115952    0.168820
    2.700000    0.136426    0.124582    0.173027
    2.800000    0.138838    0.125469    0.170739
    2.900000    0.126380    0.112314    0.144545
    3.000000    0.103953    0.105693    0.108353
    3.100000    0.087595    0.093532    0.102463
    3.200000    0.098737    0.094498    0.112095
    3.300000    0.117661    0.109135    0.115963
    3.400000    0.131478    0.124590    0.118646
    3.500000    0.121511    0.130007    0.112618
    3.600000    0.109326    0.124732    0.110000
    3.700000    0.126199    0.140121    0.146200
    3.800000    0.152981    0.192141    0.205206
    3.900000    0.170042    0.202649    0.239052
    4.000000    0.174762    0.202766    0.337456
    4.100000    0.193143    0.313139    0.466120
    4.200000    0.262090    0.554908    0.670279
    4.300000    0.401010    0.773936    1.128184
    4.400000    0.528564    0.906325    1.594515
    4.500000    0.698767    0.968384    1.595707
    4.600000    1.010817    1.366908    2.116889
    4.700000    1.571503    1.769459    2.392907
    4.800000    1.918457    2.013862    2.406476
    4.900000    1.924827    2.209250    2.591053
    5.000000    2.125239    2.710187    2.723798
    5.100000    2.377352    3.083149    2.742663
    5.200000    2.441516    3.482276    2.926559
    5.300000    2.407982    3.613841    2.988485
    5.400000    2.311797    3.929095    3.380981
    5.500000    2.208984    4.228548    3.750925
    5.600000    2.227127    3.999850    3.538518
    5.700000    2.393953    4.026654    3.263745
    5.800000    2.441875    4.108328    3.247013
    5.900000    2.450188    3.910630    3.334697
    6.000000    2.564494    3.905085    3.498301
    6.100000    2.431054    3.609941    3.484013
    6.200000    2.565725    3.577681    3.404695
    6.300000    2.692095    3.654478    3.285515
    6.400000    2.756122    3.586612    3.239515
    6.500000    2.701618    3.474071    3.286471
    6.600000    2.894387    3.372307    3.328817
    6.700000    3.128464    3.329410    3.432696
    6.800000    3.181761    3.391422    3.536949
    6.900000    3.028085    3.202097    3.417766
    7.000000    2.945227    3.245560    3.587529
    7.100000    2.872271    3.482012    3.938744
    7.200000    2.672871    3.662529    4.220257
    7.300000    2.488766    3.646687    4.259612
    7.400000    2.500955    3.682199    3.968408
    7.500000    2.382421    3.776401    3.697914
    7.600000    2.229871    3.816611    3.630892
    7.700000    2.084374    3.828146    3.735434
    7.800000    2.019664    3.857171    3.944054
    7.900000    2.012608    3.716851    3.856221
    8.000000    1.995186    3.458102    3.560524
    8.100000    1.981529    3.508800    3.542338
    8.200000    2.051899    3.620335    3.788498
    8.300000    2.110849    3.543423    4.093573
    8.400000    2.234326    3.446114    4.105352
    8.500000    2.412832    3.244625    3.805718
    8.600000    2.739465    3.110298    3.659847
    8.700000    3.774334    3.224928    3.661791
    8.800000    4.274868    3.308451    3.750150
    8.900000    3.888983    3.394117    3.713244
    9.000000    3.809901    3.425008    3.837535
    9.100000    3.702964    3.499314    3.906642
    9.200000    3.561145    3.486010    3.756632
    9.300000    3.907711    3.574990    3.818998
    9.400000    4.078251    3.678828    3.884121
    9.500000    3.779992    3.671700    3.913983
    9.600000    3.837365    3.685732    3.976077
    9.700000    4.037060    3.728274    3.992235
    9.800000    4.001026    3.715856    3.985304
    9.900000    4.051247    3.885337    3.987462
   10.000000    4.090992    3.940028    3.942513
   10.100000    3.880955    3.828456    3.770806
   10.200000    3.582509    3.857094    3.675410
   10.300000    3.559272    3.869297    3.564678
   10.400000    3.355316    3.670979    3.543064
   10.500000    3.087511    3.562966    3.556483
   10.600000    2.938479    3.555671    3.459792
   10.700000    2.932787    3.597201    3.479061
   10.800000    2.985359    3.682144    3.435178
   10.900000    3.008305    3.646363    3.402829
   11.000000    3.056485    3.452436    3.339198
   11.100000    3.047986    3.361510    3.235372
   11.200000    3.002011    3.282745    3.051348
   11.300000    2.957122    3.195592    2.980482
   11.500000    2.960058    2.949805    2.945804
   12.000000    2.935154    2.802071    2.624702
   12.500000    2.677156    2.412765    2.301581
   13.000000    2.329365    2.155040    1.947253
   13.500000    1.921987    1.825755    1.763170
   14.000000    1.720185    1.715208    1.798831
   14.500000    1.612258    1.660713    1.927048
   15.000000    1.598426    1.690731    1.848215
   15.500000    1.569390    1.662340    1.625472
   16.000000    1.595247    1.697535    1.570020
   16.500000    1.525702    1.526157    1.466081
   17.000000    1.502232    1.397180    1.380580
   17.500000    1.429749    1.368187    1.313389
   18.000000    1.260440    1.362764    1.267517
   18.500000    1.139621    1.266981    1.229588
   19.000000    1.145095    1.178482    1.206319
   19.500000    1.095383    1.078958    1.107838
   20.000000    1.113102    1.098585    1.165433
   20.500000    1.137298    1.058635    1.075848
   21.000000    1.139431    1.019790    0.990077
   21.500000    1.134399    0.980619    0.990306
   22.000000    1.205076    1.012935    1.002777
   22.500000    1.293187    1.132195    1.042546
   23.000000    1.535860    1.458601    1.359342
   23.500000    1.494581    1.598051    1.774108
   24.000000    1.638217    1.612842    1.788005
```

Every transition under 30 eV was moved down by the 0.021 eV that brings the gap to HSE06's, with its dipole kept, and ε₁ was found again. That takes the mean static permittivity from 3.97 to 3.98, with principal values from 3.66 to 4.19.

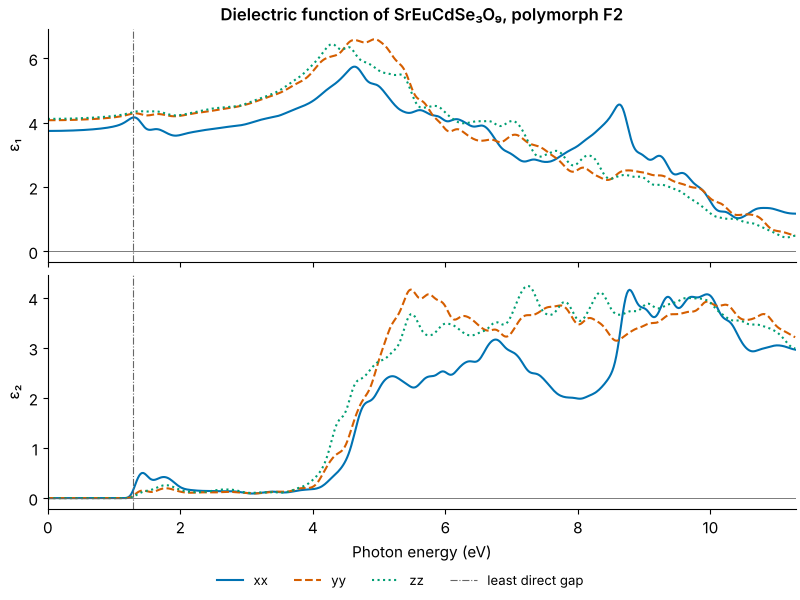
The real (top) and imaginary (bottom) diagonal parts of the dielectric tensor from independent transitions in r²SCAN+rVV10+U, moved down by 0.02 eV to HSE06's gap, smoothed by 0.05 eV.

The table gives the tensor that results, in the axes above, each value as a mean over 0.02 eV. The complex index is n + ik = √ε, the absorption coefficient is α = 4πk/λ, and the reflectance face on is |(√ε − 1)/(√ε + 1)|². In the table n, k and α are those of the mean of the tensor's diagonal, and R is the mean over its three principal polarisations.

| Energy (eV) | ε₁ xx | ε₁ yy | ε₁ zz | ε₁ xy | ε₁ xz | ε₁ yz | ε₂ xx | ε₂ yy | ε₂ zz | ε₂ xy | ε₂ xz | ε₂ yz | n | k | α (1/µm) | R (%) |
| --- | --- | --- | --- | --- | --- | --- | --- | --- | --- | --- | --- | --- | --- | --- | --- | --- |
| 0.0 | 3.74 | 4.08 | 4.12 | -0.17 | 0.09 | -0.02 | 0.00 | 0.00 | 0.00 | 0.00 | 0.00 | 0.00 | 1.995 | 0.000 | 0.00 | 11.0 |
| 0.3 | 3.75 | 4.08 | 4.13 | -0.17 | 0.09 | -0.02 | 0.00 | 0.00 | 0.00 | 0.00 | 0.00 | 0.00 | 1.997 | 0.000 | 0.00 | 11.1 |
| 0.4 | 3.76 | 4.09 | 4.13 | -0.17 | 0.09 | -0.02 | 0.00 | 0.00 | 0.00 | 0.00 | 0.00 | 0.00 | 1.999 | 0.000 | 0.00 | 11.1 |
| 0.5 | 3.77 | 4.10 | 4.14 | -0.17 | 0.09 | -0.02 | 0.00 | 0.00 | 0.00 | 0.00 | 0.00 | 0.00 | 2.001 | 0.000 | 0.00 | 11.1 |
| 0.6 | 3.78 | 4.11 | 4.15 | -0.17 | 0.09 | -0.02 | 0.00 | 0.00 | 0.00 | 0.00 | 0.00 | 0.00 | 2.003 | 0.000 | 0.00 | 11.1 |
| 0.7 | 3.80 | 4.12 | 4.16 | -0.18 | 0.09 | -0.02 | 0.00 | 0.00 | 0.00 | 0.00 | 0.00 | 0.00 | 2.006 | 0.000 | 0.00 | 11.2 |
| 0.8 | 3.82 | 4.13 | 4.17 | -0.18 | 0.10 | -0.02 | 0.00 | 0.00 | 0.00 | 0.00 | 0.00 | 0.00 | 2.010 | 0.000 | 0.00 | 11.3 |
| 0.9 | 3.85 | 4.15 | 4.19 | -0.18 | 0.10 | -0.02 | 0.00 | 0.00 | 0.00 | 0.00 | 0.00 | 0.00 | 2.015 | 0.000 | 0.00 | 11.3 |
| 1.0 | 3.88 | 4.17 | 4.21 | -0.19 | 0.10 | -0.02 | 0.00 | 0.00 | 0.00 | 0.00 | 0.00 | 0.00 | 2.022 | 0.000 | 0.00 | 11.4 |
| 1.1 | 3.94 | 4.20 | 4.24 | -0.20 | 0.11 | -0.02 | 0.00 | 0.00 | 0.00 | 0.00 | 0.00 | 0.00 | 2.031 | 0.000 | 0.00 | 11.6 |
| 1.2 | 4.06 | 4.24 | 4.28 | -0.22 | 0.13 | -0.02 | 0.00 | 0.00 | 0.00 | 0.00 | 0.00 | 0.00 | 2.048 | 0.000 | 0.00 | 11.8 |
| 1.3 | 4.21 | 4.30 | 4.34 | -0.24 | 0.15 | -0.02 | 0.22 | 0.07 | 0.04 | -0.06 | 0.04 | -0.02 | 2.070 | 0.026 | 0.35 | 12.2 |
| 1.4 | 4.03 | 4.27 | 4.36 | -0.16 | 0.10 | 0.01 | 0.55 | 0.16 | 0.11 | -0.12 | 0.08 | -0.01 | 2.056 | 0.067 | 0.95 | 12.0 |
| 1.5 | 3.75 | 4.21 | 4.34 | -0.11 | 0.07 | 0.01 | 0.44 | 0.13 | 0.15 | -0.05 | 0.03 | 0.02 | 2.026 | 0.059 | 0.90 | 11.5 |
| 1.6 | 3.81 | 4.26 | 4.36 | -0.14 | 0.10 | 0.01 | 0.34 | 0.12 | 0.18 | -0.03 | 0.04 | 0.03 | 2.036 | 0.052 | 0.84 | 11.7 |
| 1.7 | 3.79 | 4.27 | 4.34 | -0.13 | 0.08 | 0.00 | 0.42 | 0.18 | 0.25 | -0.03 | 0.07 | 0.04 | 2.034 | 0.070 | 1.20 | 11.7 |
| 1.8 | 3.67 | 4.22 | 4.27 | -0.14 | 0.06 | -0.02 | 0.42 | 0.20 | 0.26 | -0.01 | 0.06 | 0.05 | 2.015 | 0.074 | 1.34 | 11.4 |
| 1.9 | 3.59 | 4.20 | 4.22 | -0.14 | 0.03 | -0.04 | 0.32 | 0.17 | 0.22 | -0.01 | 0.04 | 0.04 | 2.002 | 0.059 | 1.14 | 11.2 |
| 2.0 | 3.61 | 4.21 | 4.24 | -0.14 | 0.05 | -0.05 | 0.21 | 0.13 | 0.16 | 0.00 | 0.01 | 0.03 | 2.006 | 0.041 | 0.84 | 11.2 |
| 2.1 | 3.67 | 4.25 | 4.27 | -0.15 | 0.05 | -0.04 | 0.17 | 0.11 | 0.13 | 0.01 | 0.02 | 0.02 | 2.017 | 0.034 | 0.72 | 11.4 |
| 2.2 | 3.72 | 4.29 | 4.32 | -0.16 | 0.05 | -0.04 | 0.16 | 0.11 | 0.12 | 0.01 | 0.02 | 0.02 | 2.027 | 0.031 | 0.70 | 11.5 |
| 2.3 | 3.75 | 4.32 | 4.36 | -0.17 | 0.05 | -0.04 | 0.14 | 0.12 | 0.12 | 0.01 | 0.01 | 0.01 | 2.036 | 0.031 | 0.73 | 11.6 |
| 2.4 | 3.78 | 4.35 | 4.41 | -0.17 | 0.05 | -0.04 | 0.14 | 0.12 | 0.13 | 0.01 | -0.01 | 0.02 | 2.045 | 0.032 | 0.77 | 11.8 |
| 2.5 | 3.81 | 4.38 | 4.45 | -0.17 | 0.06 | -0.05 | 0.14 | 0.11 | 0.15 | 0.01 | -0.01 | 0.02 | 2.053 | 0.033 | 0.84 | 11.9 |
| 2.6 | 3.84 | 4.42 | 4.46 | -0.18 | 0.07 | -0.04 | 0.14 | 0.12 | 0.17 | 0.02 | -0.01 | 0.02 | 2.059 | 0.034 | 0.90 | 12.0 |
| 2.7 | 3.87 | 4.45 | 4.48 | -0.19 | 0.07 | -0.05 | 0.14 | 0.13 | 0.17 | 0.01 | 0.00 | 0.02 | 2.066 | 0.035 | 0.96 | 12.1 |
| 2.8 | 3.89 | 4.48 | 4.50 | -0.19 | 0.08 | -0.06 | 0.14 | 0.12 | 0.17 | 0.01 | -0.01 | 0.01 | 2.071 | 0.035 | 0.98 | 12.2 |
| 2.9 | 3.92 | 4.52 | 4.53 | -0.20 | 0.08 | -0.06 | 0.12 | 0.11 | 0.14 | 0.01 | -0.01 | 0.00 | 2.079 | 0.030 | 0.87 | 12.3 |
| 3.0 | 3.96 | 4.57 | 4.60 | -0.20 | 0.08 | -0.05 | 0.10 | 0.10 | 0.10 | 0.01 | -0.01 | 0.00 | 2.092 | 0.024 | 0.74 | 12.4 |
| 3.1 | 4.02 | 4.63 | 4.68 | -0.21 | 0.09 | -0.05 | 0.09 | 0.09 | 0.10 | 0.00 | -0.01 | 0.01 | 2.108 | 0.022 | 0.71 | 12.7 |
| 3.2 | 4.09 | 4.71 | 4.75 | -0.21 | 0.09 | -0.06 | 0.10 | 0.10 | 0.11 | 0.00 | 0.00 | 0.00 | 2.125 | 0.025 | 0.80 | 12.9 |
| 3.3 | 4.14 | 4.78 | 4.82 | -0.21 | 0.09 | -0.06 | 0.12 | 0.11 | 0.12 | 0.00 | 0.00 | 0.00 | 2.140 | 0.027 | 0.91 | 13.2 |
| 3.4 | 4.17 | 4.85 | 4.91 | -0.22 | 0.09 | -0.05 | 0.13 | 0.13 | 0.12 | 0.00 | 0.00 | 0.00 | 2.155 | 0.029 | 1.01 | 13.4 |
| 3.5 | 4.22 | 4.92 | 5.00 | -0.22 | 0.09 | -0.05 | 0.12 | 0.13 | 0.11 | 0.01 | -0.01 | 0.01 | 2.172 | 0.027 | 0.97 | 13.6 |
| 3.6 | 4.31 | 5.03 | 5.14 | -0.23 | 0.10 | -0.07 | 0.11 | 0.12 | 0.11 | 0.00 | -0.01 | 0.00 | 2.197 | 0.027 | 0.97 | 14.0 |
| 3.7 | 4.40 | 5.16 | 5.29 | -0.24 | 0.11 | -0.07 | 0.13 | 0.15 | 0.16 | 0.00 | 0.00 | -0.02 | 2.225 | 0.033 | 1.24 | 14.4 |
| 3.8 | 4.48 | 5.26 | 5.42 | -0.23 | 0.10 | -0.03 | 0.16 | 0.20 | 0.21 | 0.01 | 0.01 | -0.03 | 2.248 | 0.042 | 1.63 | 14.7 |
| 3.9 | 4.56 | 5.38 | 5.60 | -0.25 | 0.10 | -0.02 | 0.17 | 0.20 | 0.25 | 0.03 | 0.00 | 0.01 | 2.276 | 0.046 | 1.81 | 15.1 |
| 4.0 | 4.67 | 5.59 | 5.81 | -0.27 | 0.11 | -0.01 | 0.18 | 0.21 | 0.36 | 0.02 | -0.01 | 0.00 | 2.315 | 0.054 | 2.19 | 15.7 |
| 4.1 | 4.83 | 5.86 | 6.03 | -0.30 | 0.11 | 0.01 | 0.20 | 0.35 | 0.50 | 0.04 | 0.01 | 0.06 | 2.362 | 0.074 | 3.09 | 16.4 |
| 4.2 | 5.01 | 6.01 | 6.32 | -0.36 | 0.09 | -0.05 | 0.29 | 0.61 | 0.74 | 0.01 | -0.02 | 0.11 | 2.407 | 0.114 | 4.84 | 17.1 |
| 4.3 | 5.15 | 6.07 | 6.50 | -0.38 | 0.16 | -0.09 | 0.43 | 0.81 | 1.25 | -0.05 | -0.05 | 0.07 | 2.437 | 0.170 | 7.42 | 17.6 |
| 4.4 | 5.32 | 6.12 | 6.24 | -0.37 | 0.19 | -0.03 | 0.55 | 0.91 | 1.61 | -0.07 | 0.03 | 0.06 | 2.437 | 0.210 | 9.36 | 17.8 |
| 4.5 | 5.53 | 6.41 | 6.35 | -0.41 | 0.09 | 0.00 | 0.74 | 1.03 | 1.67 | -0.14 | 0.05 | 0.24 | 2.480 | 0.231 | 10.52 | 18.4 |
| 4.6 | 5.77 | 6.59 | 6.31 | -0.32 | 0.09 | -0.28 | 1.12 | 1.47 | 2.23 | -0.23 | -0.05 | 0.36 | 2.515 | 0.319 | 14.87 | 19.3 |
| 4.7 | 5.69 | 6.54 | 5.94 | -0.19 | 0.18 | -0.46 | 1.68 | 1.84 | 2.37 | -0.20 | -0.07 | 0.11 | 2.493 | 0.394 | 18.77 | 19.3 |
| 4.8 | 5.32 | 6.46 | 5.88 | -0.17 | 0.25 | -0.40 | 1.93 | 2.05 | 2.45 | -0.07 | -0.05 | 0.02 | 2.465 | 0.434 | 21.13 | 19.1 |
| 4.9 | 5.21 | 6.61 | 5.77 | -0.26 | 0.35 | -0.48 | 1.94 | 2.29 | 2.62 | -0.03 | 0.06 | -0.07 | 2.466 | 0.464 | 23.03 | 19.3 |
| 5.0 | 5.16 | 6.55 | 5.61 | -0.26 | 0.25 | -0.39 | 2.19 | 2.79 | 2.75 | -0.06 | 0.23 | -0.18 | 2.459 | 0.524 | 26.58 | 19.5 |
| 5.1 | 4.90 | 6.40 | 5.54 | -0.25 | 0.07 | -0.41 | 2.39 | 3.16 | 2.77 | 0.05 | 0.17 | -0.18 | 2.436 | 0.569 | 29.41 | 19.6 |
| 5.2 | 4.63 | 6.07 | 5.48 | -0.44 | 0.14 | -0.41 | 2.45 | 3.52 | 2.94 | 0.14 | 0.04 | -0.31 | 2.403 | 0.618 | 32.57 | 19.5 |
| 5.3 | 4.41 | 5.85 | 5.51 | -0.63 | 0.17 | -0.38 | 2.38 | 3.66 | 3.03 | -0.01 | 0.12 | -0.33 | 2.379 | 0.635 | 34.12 | 19.3 |
| 5.4 | 4.31 | 5.63 | 5.43 | -0.64 | 0.15 | -0.38 | 2.30 | 4.04 | 3.50 | -0.21 | 0.08 | -0.53 | 2.368 | 0.693 | 37.93 | 19.6 |
| 5.5 | 4.30 | 4.99 | 4.85 | -0.55 | 0.23 | -0.15 | 2.19 | 4.22 | 3.75 | -0.27 | 0.12 | -0.58 | 2.293 | 0.738 | 41.14 | 19.3 |
| 5.6 | 4.42 | 4.70 | 4.45 | -0.63 | 0.18 | -0.05 | 2.26 | 3.94 | 3.45 | -0.34 | 0.22 | -0.55 | 2.244 | 0.717 | 40.69 | 18.6 |
| 5.7 | 4.34 | 4.62 | 4.48 | -0.56 | 0.11 | 0.04 | 2.42 | 4.06 | 3.24 | -0.55 | 0.25 | -0.47 | 2.238 | 0.724 | 41.83 | 18.6 |
| 5.8 | 4.22 | 4.22 | 4.51 | -0.32 | 0.01 | 0.00 | 2.43 | 4.05 | 3.25 | -0.62 | 0.20 | -0.45 | 2.204 | 0.736 | 43.26 | 18.4 |
| 5.9 | 4.22 | 4.07 | 4.53 | -0.21 | 0.04 | 0.07 | 2.49 | 3.94 | 3.39 | -0.49 | 0.12 | -0.55 | 2.198 | 0.745 | 44.55 | 18.5 |
| 6.0 | 4.02 | 3.76 | 4.31 | -0.22 | 0.05 | 0.26 | 2.54 | 3.87 | 3.50 | -0.44 | 0.14 | -0.48 | 2.150 | 0.769 | 46.76 | 18.3 |
| 6.1 | 4.09 | 3.73 | 4.14 | -0.23 | 0.05 | 0.26 | 2.43 | 3.53 | 3.47 | -0.44 | 0.12 | -0.32 | 2.128 | 0.738 | 45.65 | 17.7 |
| 6.2 | 4.12 | 3.83 | 3.99 | -0.21 | 0.05 | 0.19 | 2.60 | 3.61 | 3.38 | -0.47 | 0.16 | -0.30 | 2.132 | 0.750 | 47.13 | 17.8 |
| 6.3 | 4.01 | 3.66 | 3.98 | -0.17 | -0.01 | 0.20 | 2.71 | 3.65 | 3.27 | -0.49 | 0.17 | -0.33 | 2.112 | 0.760 | 48.54 | 17.7 |
| 6.4 | 3.87 | 3.52 | 4.02 | -0.11 | -0.09 | 0.25 | 2.74 | 3.58 | 3.23 | -0.47 | 0.12 | -0.30 | 2.093 | 0.761 | 49.34 | 17.6 |
| 6.5 | 3.91 | 3.44 | 4.06 | -0.08 | -0.09 | 0.26 | 2.71 | 3.45 | 3.30 | -0.45 | -0.04 | -0.25 | 2.090 | 0.755 | 49.71 | 17.5 |
| 6.6 | 3.91 | 3.44 | 4.04 | -0.04 | 0.06 | 0.19 | 2.96 | 3.35 | 3.33 | -0.41 | -0.08 | -0.25 | 2.094 | 0.767 | 51.32 | 17.6 |
| 6.7 | 3.65 | 3.50 | 4.06 | -0.04 | 0.13 | 0.26 | 3.15 | 3.35 | 3.48 | -0.37 | -0.02 | -0.39 | 2.091 | 0.796 | 54.05 | 17.9 |
| 6.8 | 3.33 | 3.38 | 3.87 | -0.05 | 0.14 | 0.46 | 3.18 | 3.37 | 3.52 | -0.34 | 0.06 | -0.29 | 2.049 | 0.819 | 56.47 | 17.9 |
| 6.9 | 3.11 | 3.44 | 3.94 | -0.07 | 0.09 | 0.42 | 2.99 | 3.19 | 3.43 | -0.31 | 0.06 | -0.11 | 2.030 | 0.789 | 55.17 | 17.2 |
| 7.0 | 3.04 | 3.63 | 4.08 | -0.11 | 0.08 | 0.31 | 2.93 | 3.29 | 3.65 | -0.35 | 0.07 | -0.13 | 2.055 | 0.800 | 56.78 | 17.6 |
| 7.1 | 2.87 | 3.63 | 3.98 | -0.05 | 0.03 | 0.36 | 2.84 | 3.52 | 3.99 | -0.34 | 0.04 | -0.20 | 2.050 | 0.842 | 60.59 | 18.0 |
| 7.2 | 2.77 | 3.44 | 3.63 | -0.10 | 0.09 | 0.44 | 2.61 | 3.67 | 4.24 | -0.28 | -0.06 | -0.12 | 2.010 | 0.872 | 63.67 | 18.0 |
| 7.3 | 2.87 | 3.32 | 3.18 | -0.17 | 0.18 | 0.43 | 2.48 | 3.64 | 4.24 | -0.35 | 0.00 | -0.07 | 1.972 | 0.876 | 64.80 | 17.7 |
| 7.4 | 2.83 | 3.28 | 2.90 | -0.10 | 0.13 | 0.45 | 2.49 | 3.70 | 3.89 | -0.43 | 0.02 | -0.01 | 1.938 | 0.866 | 64.96 | 17.3 |
| 7.5 | 2.77 | 3.17 | 3.00 | -0.07 | 0.17 | 0.41 | 2.36 | 3.80 | 3.68 | -0.40 | -0.06 | 0.05 | 1.925 | 0.851 | 64.73 | 17.0 |
| 7.6 | 2.79 | 2.99 | 3.08 | -0.06 | 0.30 | 0.41 | 2.20 | 3.82 | 3.64 | -0.42 | -0.05 | 0.05 | 1.914 | 0.841 | 64.80 | 16.7 |
| 7.7 | 2.91 | 2.87 | 3.16 | -0.02 | 0.39 | 0.41 | 2.06 | 3.84 | 3.79 | -0.41 | 0.07 | 0.10 | 1.921 | 0.841 | 65.66 | 16.8 |
| 7.8 | 3.05 | 2.64 | 2.93 | -0.01 | 0.36 | 0.37 | 2.01 | 3.84 | 3.96 | -0.38 | 0.20 | 0.13 | 1.901 | 0.861 | 68.08 | 17.0 |
| 7.9 | 3.17 | 2.45 | 2.65 | -0.02 | 0.29 | 0.36 | 2.01 | 3.65 | 3.80 | -0.33 | 0.28 | 0.10 | 1.863 | 0.846 | 67.72 | 16.6 |
| 8.0 | 3.27 | 2.54 | 2.72 | -0.11 | 0.15 | 0.46 | 1.98 | 3.42 | 3.51 | -0.34 | 0.29 | 0.09 | 1.865 | 0.797 | 64.61 | 15.9 |
| 8.1 | 3.45 | 2.64 | 2.98 | -0.14 | 0.13 | 0.55 | 2.00 | 3.56 | 3.59 | -0.46 | 0.16 | 0.22 | 1.913 | 0.797 | 65.44 | 16.4 |
| 8.2 | 3.59 | 2.45 | 2.99 | -0.04 | 0.23 | 0.55 | 2.06 | 3.61 | 3.84 | -0.55 | 0.12 | 0.41 | 1.921 | 0.826 | 68.61 | 16.9 |
| 8.3 | 3.77 | 2.34 | 2.78 | 0.08 | 0.32 | 0.42 | 2.13 | 3.52 | 4.13 | -0.53 | 0.19 | 0.66 | 1.919 | 0.850 | 71.47 | 17.3 |
| 8.4 | 3.96 | 2.23 | 2.34 | 0.10 | 0.30 | 0.05 | 2.27 | 3.43 | 4.07 | -0.46 | 0.28 | 0.69 | 1.893 | 0.860 | 73.23 | 17.5 |
| 8.5 | 4.19 | 2.22 | 2.23 | 0.10 | 0.32 | -0.05 | 2.45 | 3.21 | 3.76 | -0.46 | 0.25 | 0.45 | 1.890 | 0.830 | 71.54 | 17.2 |
| 8.6 | 4.62 | 2.43 | 2.34 | 0.12 | 0.46 | -0.03 | 2.89 | 3.12 | 3.65 | -0.45 | 0.37 | 0.45 | 1.952 | 0.825 | 71.87 | 17.5 |
| 8.7 | 4.42 | 2.52 | 2.39 | 0.19 | 0.42 | -0.10 | 3.98 | 3.24 | 3.67 | -0.42 | 0.66 | 0.38 | 1.986 | 0.915 | 80.66 | 18.7 |
| 8.8 | 3.42 | 2.53 | 2.34 | 0.11 | 0.16 | -0.11 | 4.23 | 3.32 | 3.76 | -0.31 | 0.81 | 0.38 | 1.928 | 0.978 | 87.21 | 18.9 |
| 8.9 | 3.05 | 2.47 | 2.32 | 0.02 | -0.04 | -0.20 | 3.83 | 3.40 | 3.71 | -0.43 | 0.75 | 0.36 | 1.884 | 0.967 | 87.25 | 18.5 |
| 9.0 | 2.99 | 2.46 | 2.32 | 0.10 | -0.16 | -0.29 | 3.82 | 3.44 | 3.87 | -0.51 | 0.73 | 0.27 | 1.886 | 0.984 | 89.74 | 19.0 |
| 9.1 | 2.79 | 2.38 | 2.08 | 0.16 | -0.30 | -0.32 | 3.63 | 3.51 | 3.88 | -0.52 | 0.61 | 0.14 | 1.846 | 0.995 | 91.80 | 19.0 |
| 9.2 | 3.00 | 2.36 | 2.07 | 0.21 | -0.28 | -0.26 | 3.62 | 3.49 | 3.76 | -0.53 | 0.52 | -0.01 | 1.853 | 0.978 | 91.17 | 18.8 |
| 9.3 | 2.91 | 2.36 | 2.08 | 0.25 | -0.34 | -0.17 | 3.99 | 3.60 | 3.84 | -0.53 | 0.56 | -0.03 | 1.867 | 1.020 | 96.11 | 19.5 |
| 9.4 | 2.45 | 2.22 | 1.99 | 0.34 | -0.49 | -0.12 | 4.03 | 3.68 | 3.88 | -0.58 | 0.49 | -0.08 | 1.827 | 1.058 | 100.82 | 20.0 |
| 9.5 | 2.38 | 2.14 | 1.91 | 0.48 | -0.56 | 0.00 | 3.74 | 3.67 | 3.92 | -0.53 | 0.31 | -0.09 | 1.801 | 1.049 | 100.97 | 19.9 |
| 9.6 | 2.48 | 2.09 | 1.80 | 0.60 | -0.51 | 0.06 | 3.89 | 3.70 | 4.00 | -0.42 | 0.20 | -0.04 | 1.807 | 1.069 | 103.97 | 20.3 |
| 9.7 | 2.22 | 1.99 | 1.63 | 0.64 | -0.52 | 0.09 | 4.05 | 3.73 | 3.99 | -0.25 | 0.15 | 0.01 | 1.779 | 1.103 | 108.39 | 20.9 |
| 9.8 | 2.03 | 1.99 | 1.52 | 0.58 | -0.53 | 0.09 | 3.99 | 3.74 | 3.99 | -0.06 | 0.00 | 0.05 | 1.756 | 1.112 | 110.45 | 20.9 |
| 9.9 | 1.89 | 1.89 | 1.36 | 0.38 | -0.40 | 0.13 | 4.06 | 3.92 | 3.97 | -0.02 | -0.10 | 0.08 | 1.740 | 1.146 | 114.98 | 21.4 |
| 10.0 | 1.55 | 1.62 | 1.17 | 0.34 | -0.30 | 0.13 | 4.08 | 3.92 | 3.92 | -0.11 | -0.10 | 0.17 | 1.684 | 1.179 | 119.47 | 21.8 |
| 10.1 | 1.24 | 1.54 | 1.07 | 0.35 | -0.25 | 0.09 | 3.82 | 3.82 | 3.74 | -0.14 | -0.08 | 0.26 | 1.626 | 1.166 | 119.40 | 21.4 |
| 10.2 | 1.26 | 1.45 | 1.03 | 0.42 | -0.28 | -0.06 | 3.57 | 3.87 | 3.66 | -0.13 | -0.05 | 0.27 | 1.604 | 1.153 | 119.16 | 21.1 |
| 10.3 | 1.16 | 1.21 | 1.01 | 0.44 | -0.27 | -0.09 | 3.54 | 3.84 | 3.55 | -0.04 | -0.17 | 0.15 | 1.572 | 1.159 | 120.99 | 21.2 |
| 10.4 | 1.01 | 1.12 | 1.02 | 0.37 | -0.14 | 0.02 | 3.29 | 3.63 | 3.55 | 0.03 | -0.21 | 0.14 | 1.532 | 1.140 | 120.12 | 20.6 |
| 10.5 | 1.07 | 1.15 | 0.91 | 0.34 | -0.03 | 0.00 | 3.05 | 3.55 | 3.53 | -0.01 | -0.17 | 0.28 | 1.513 | 1.116 | 118.73 | 20.0 |
| 10.6 | 1.22 | 1.15 | 0.90 | 0.35 | 0.02 | -0.13 | 2.92 | 3.56 | 3.45 | 0.05 | -0.05 | 0.30 | 1.513 | 1.095 | 117.68 | 19.5 |
| 10.7 | 1.34 | 1.11 | 0.83 | 0.27 | -0.06 | -0.21 | 2.94 | 3.61 | 3.48 | 0.05 | 0.00 | 0.24 | 1.519 | 1.101 | 119.36 | 19.6 |
| 10.8 | 1.35 | 0.96 | 0.74 | 0.31 | -0.08 | -0.24 | 2.99 | 3.70 | 3.43 | 0.01 | -0.05 | 0.19 | 1.507 | 1.120 | 122.60 | 20.2 |
| 10.9 | 1.35 | 0.70 | 0.65 | 0.33 | -0.02 | -0.30 | 3.02 | 3.60 | 3.39 | 0.10 | -0.05 | 0.14 | 1.476 | 1.131 | 124.90 | 20.5 |
| 11.0 | 1.29 | 0.64 | 0.54 | 0.26 | -0.01 | -0.31 | 3.06 | 3.42 | 3.32 | 0.14 | 0.00 | 0.02 | 1.448 | 1.128 | 125.74 | 20.6 |
| 11.1 | 1.23 | 0.61 | 0.44 | 0.20 | -0.05 | -0.23 | 3.04 | 3.35 | 3.20 | 0.15 | 0.02 | -0.04 | 1.422 | 1.124 | 126.44 | 20.5 |
| 11.2 | 1.18 | 0.53 | 0.44 | 0.15 | -0.06 | -0.21 | 2.99 | 3.27 | 3.02 | 0.13 | -0.04 | -0.03 | 1.396 | 1.109 | 125.91 | 20.1 |
| 11.5 | 1.18 | 0.47 | 0.44 | 0.09 | 0.02 | -0.12 | 2.96 | 2.94 | 2.94 | 0.08 | 0.02 | -0.03 | 1.364 | 1.079 | 125.78 | 19.5 |
| 12.0 | 0.82 | 0.30 | 0.20 | 0.00 | 0.06 | -0.02 | 2.93 | 2.78 | 2.60 | -0.03 | 0.14 | -0.11 | 1.273 | 1.087 | 132.15 | 20.0 |
| 12.5 | 0.45 | 0.24 | 0.17 | 0.14 | -0.15 | -0.03 | 2.67 | 2.41 | 2.28 | -0.04 | 0.14 | -0.05 | 1.175 | 1.045 | 132.39 | 19.3 |
| 13.0 | 0.23 | 0.21 | 0.27 | 0.16 | -0.22 | -0.07 | 2.30 | 2.15 | 1.94 | 0.01 | 0.05 | -0.01 | 1.091 | 0.977 | 128.67 | 18.1 |
| 13.5 | 0.30 | 0.36 | 0.49 | 0.10 | -0.10 | -0.04 | 1.91 | 1.84 | 1.76 | 0.06 | -0.01 | -0.07 | 1.063 | 0.864 | 118.23 | 15.1 |
| 14.0 | 0.44 | 0.47 | 0.56 | 0.07 | -0.10 | 0.10 | 1.72 | 1.72 | 1.79 | 0.07 | -0.03 | -0.10 | 1.072 | 0.813 | 115.31 | 13.5 |
| 14.5 | 0.59 | 0.55 | 0.68 | -0.02 | -0.05 | 0.08 | 1.62 | 1.66 | 1.94 | 0.00 | -0.05 | 0.04 | 1.106 | 0.786 | 115.53 | 12.5 |
| 15.0 | 0.54 | 0.55 | 0.35 | 0.03 | -0.06 | 0.02 | 1.58 | 1.69 | 1.83 | -0.05 | 0.01 | 0.07 | 1.059 | 0.801 | 121.84 | 13.2 |
| 15.5 | 0.69 | 0.50 | 0.42 | 0.02 | -0.01 | -0.07 | 1.58 | 1.65 | 1.62 | -0.03 | -0.02 | 0.03 | 1.059 | 0.764 | 120.01 | 12.2 |
| 16.0 | 0.62 | 0.52 | 0.45 | 0.05 | -0.05 | -0.09 | 1.59 | 1.71 | 1.58 | -0.07 | 0.01 | -0.04 | 1.058 | 0.768 | 124.60 | 12.4 |
| 16.5 | 0.61 | 0.38 | 0.42 | 0.10 | -0.06 | -0.04 | 1.53 | 1.52 | 1.47 | -0.03 | 0.00 | -0.06 | 1.012 | 0.744 | 124.42 | 12.2 |
| 17.0 | 0.52 | 0.40 | 0.42 | 0.09 | -0.06 | -0.01 | 1.49 | 1.39 | 1.37 | -0.05 | 0.01 | -0.09 | 0.984 | 0.722 | 124.32 | 11.8 |
| 17.5 | 0.52 | 0.44 | 0.45 | 0.12 | -0.09 | 0.01 | 1.43 | 1.37 | 1.32 | -0.01 | -0.01 | -0.07 | 0.980 | 0.700 | 124.14 | 11.2 |
| 18.0 | 0.45 | 0.40 | 0.48 | 0.14 | -0.09 | 0.04 | 1.25 | 1.35 | 1.26 | 0.03 | -0.05 | -0.08 | 0.950 | 0.678 | 123.73 | 11.0 |
| 18.5 | 0.53 | 0.43 | 0.48 | 0.08 | -0.03 | 0.08 | 1.14 | 1.27 | 1.23 | 0.01 | -0.01 | -0.05 | 0.944 | 0.642 | 120.33 | 9.9 |
| 19.0 | 0.59 | 0.40 | 0.47 | 0.09 | -0.05 | 0.08 | 1.14 | 1.17 | 1.20 | 0.06 | -0.01 | -0.02 | 0.937 | 0.625 | 120.36 | 9.7 |
| 19.5 | 0.64 | 0.50 | 0.53 | 0.07 | -0.07 | 0.07 | 1.10 | 1.08 | 1.11 | 0.01 | -0.04 | 0.02 | 0.944 | 0.579 | 114.36 | 8.4 |
| 20.0 | 0.68 | 0.53 | 0.56 | 0.12 | -0.05 | 0.08 | 1.11 | 1.10 | 1.17 | 0.03 | -0.05 | 0.05 | 0.964 | 0.583 | 118.24 | 8.3 |
| 20.5 | 0.73 | 0.55 | 0.53 | 0.08 | -0.05 | 0.01 | 1.15 | 1.06 | 1.07 | 0.07 | -0.04 | 0.07 | 0.962 | 0.567 | 117.80 | 7.9 |
| 21.0 | 0.74 | 0.57 | 0.59 | 0.07 | -0.04 | -0.01 | 1.14 | 1.01 | 0.99 | 0.11 | -0.09 | 0.02 | 0.964 | 0.545 | 115.99 | 7.3 |
| 21.5 | 0.73 | 0.67 | 0.64 | 0.03 | 0.01 | -0.01 | 1.13 | 0.98 | 0.99 | 0.08 | -0.06 | 0.02 | 0.978 | 0.528 | 115.09 | 6.7 |
| 22.0 | 0.80 | 0.79 | 0.76 | 0.03 | 0.00 | 0.01 | 1.20 | 1.01 | 1.00 | 0.09 | -0.07 | -0.01 | 1.026 | 0.522 | 116.44 | 6.2 |
| 22.5 | 0.79 | 0.83 | 0.91 | -0.04 | 0.03 | 0.04 | 1.31 | 1.14 | 1.05 | 0.13 | -0.06 | -0.03 | 1.069 | 0.545 | 124.23 | 6.6 |
| 23.0 | 0.78 | 0.85 | 1.01 | -0.03 | 0.06 | 0.14 | 1.55 | 1.46 | 1.38 | 0.09 | -0.06 | 0.05 | 1.137 | 0.643 | 149.87 | 8.8 |
| 23.5 | 0.58 | 0.66 | 0.78 | -0.11 | 0.02 | 0.11 | 1.49 | 1.60 | 1.79 | -0.03 | 0.00 | 0.19 | 1.104 | 0.737 | 175.58 | 11.3 |
| 24.0 | 0.46 | 0.45 | 0.45 | -0.04 | 0.05 | -0.04 | 1.64 | 1.61 | 1.80 | -0.17 | -0.01 | 0.21 | 1.048 | 0.803 | 195.24 | 13.3 |

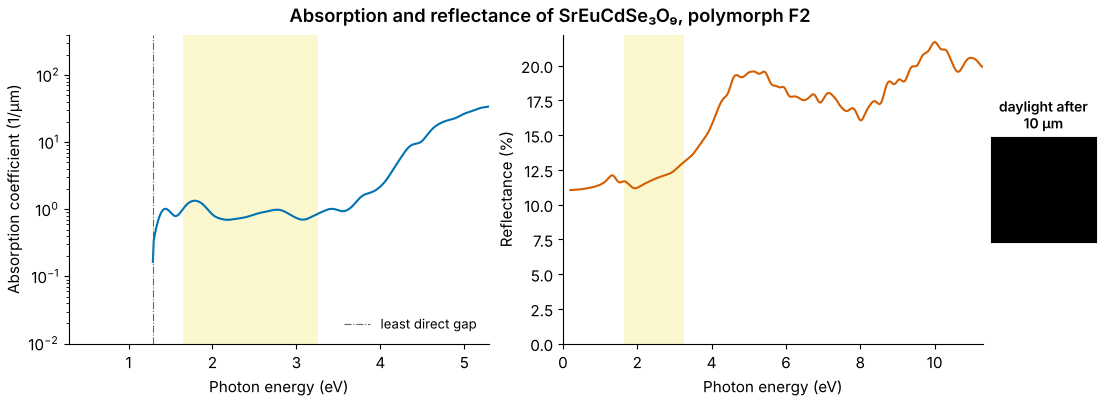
The absorption coefficient of the mean permittivity (left), and the reflectance face on as a mean over polarisations, smoothed by 0.05 eV (middle), moved down by 0.02 eV to HSE06's gap. Yellow marks the visible range. The square is the colour of daylight after 10 µm of the crystal, with no loss to reflection.

Daylight that has passed 10 µm of the crystal has the CIELAB coordinates L* 1, a* -1, b* 1, which is black. With no shift it has L* 1, a* -1, b* 1, which is black. Daylight and the eye are the CIE's standards, D65 and the observer of 1931.

These are the most prominent peaks of the mean ε₂ between bands below 11 eV, after smoothing by 0.1 eV. The shares are those of the transitions within 0.25 eV of each, by the shells on which they start and end.

| Energy (eV) | ε₂ | Largest shares |
| --- | --- | --- |
| 1.76 | 0.27 | Eu f → O p 38%, Eu f → Se p 25% and Eu f → Se d 11% |
| 7.22 | 3.46 | O p → O p 27% and O p → Se p 23% |
| 9.90 | 3.95 | O p → O p 20%, O p → Se p 14% and O p → Sr d 14% |

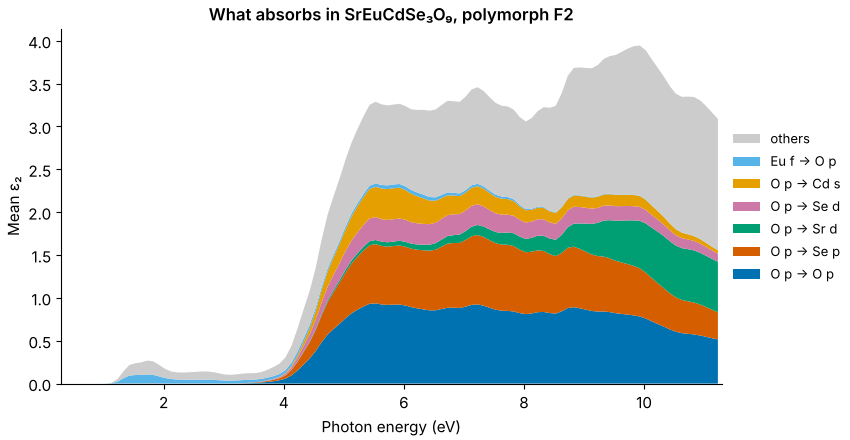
The mean ε₂, moved down by 0.02 eV to HSE06's gap, smoothed by 0.1 eV and split by the shells on which its transitions start and end. The shares are those at the coarser mesh's points, by the states' weights in the atoms' spheres.

#### Energy loss and films

A fast electron loses energy in proportion to −Im(1/ε), which peaks at a plasmon, where ε₁ passes through zero. A peak at which ε₁ stays far from zero comes from transitions between bands, and the main plasmon can lie above the range shown. Local fields, which are left out, move such peaks, and transitions above 30 eV count here only by their static part.

A free-standing film of thickness d passes the share |(1 − r²) e^(iδ) / (1 − r² e^(2iδ))|² of the light, with r = (√ε − 1)/(√ε + 1) and δ = 2π √ε d/λ. The table gives it in %, for the mean permittivity.

| Wavelength (nm) | 50 nm | 200 nm | 1000 nm |
| --- | --- | --- | --- |
| 193 | 6.6 | 0.0 | 0.0 |
| 248 | 19.8 | 0.3 | 0.0 |
| 355 | 58.7 | 50.1 | 28.4 |
| 405 | 58.7 | 80.9 | 34.4 |
| 486 | 60.8 | 60.6 | 29.4 |
| 589 | 66.4 | 59.1 | 41.0 |
| 656 | 67.8 | 63.1 | 25.7 |
| 1064 | 83.8 | 78.9 | 87.3 |
| 1550 | 91.8 | 63.7 | 65.6 |
| 2500 | 96.6 | 71.4 | 66.3 |

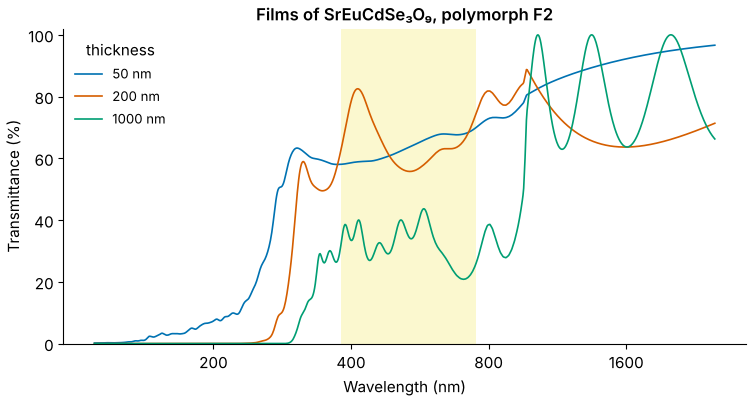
The transmittance of free-standing films of fine grains, with their interference fringes, moved down by 0.02 eV to HSE06's gap. Yellow marks the visible range.

#### Refractive index

Under the gap the principal indices are the roots of the tensor's eigenvalues, and the birefringence is the greatest less the least. The lattice's part, which lowers the index in the infrared, is left out.

| Wavelength (nm) | Least | Middle | Greatest | Mean | Birefringence |
| --- | --- | --- | --- | --- | --- |
| 1064 | 1.965 | 2.058 | 2.099 | 2.040 | 0.134 |
| 1550 | 1.930 | 2.035 | 2.063 | 2.009 | 0.133 |
| 2500 | 1.919 | 2.027 | 2.053 | 2.000 | 0.134 |
| 5000 | 1.915 | 2.023 | 2.049 | 1.996 | 0.134 |

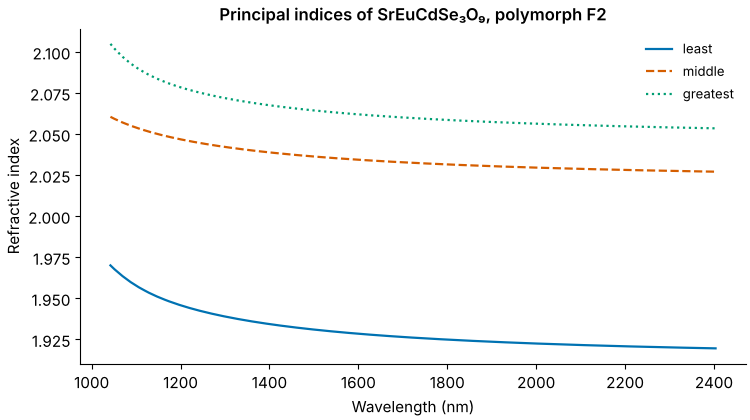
The three principal refractive indices where the crystal doesn't absorb by direct transitions, moved down by 0.02 eV to HSE06's gap. The lattice's part is left out.

Up to 0.97 eV the mean permittivity fits Sellmeier's form n² = 3.6720 + 0.3091 λ²/(λ² − 0.39061), with λ in µm, and misses by 1.5e-04 as a root mean square. From it come the group index, n − λ dn/dλ, and the dispersion of the group velocity, λ³/(2πc²) d²n/dλ². The lattice's part, which turns the dispersion negative in the infrared, is left out.

| Wavelength (nm) | Index | Group index | Dispersion (fs²/mm) |
| --- | --- | --- | --- |
| 1550 | 2.010 | 2.046 | 368 |
| 2500 | 2.000 | 2.011 | 159 |

#### As a solar absorber

A film of thickness d with a mirror behind it absorbs the share 1 − exp(−2αd) of each energy in the standard spectrum AM1.5G (ASTM G173, 1000 W/m²), which gives its short-circuit current J. Its dark current is taken as the emission of a perfect absorber with its gap of 1.2794 eV, without spin–orbit coupling, at 300 K: J₀ = 2πq (kT)³ (x² + 2x + 2) exp(−x)/(h³c²) = 2.24e-16 mA/cm², with q the electron's charge and x the gap over kT. So a weak edge lowers the current, and isn't allowed to raise the open-circuit voltage, V = kT ln(J/J₀ + 1)/q. The efficiency is the greatest power on the diode's curve, J × V × the fill factor, over the sunlight's. All the sunlight above the gap would give 36.4 mA/cm² and 32.9%, which is Shockley and Queisser's limit. Defects, reflection and transport are left out.

| Thickness (nm) | J (mA/cm²) | Share of the light above the gap (%) | V (V) | Fill factor | Efficiency (%) |
| --- | --- | --- | --- | --- | --- |
| 50 | 3.17 | 9 | 0.961 | 0.879 | 2.7 |
| 100 | 6.04 | 17 | 0.978 | 0.880 | 5.2 |
| 200 | 11.03 | 30 | 0.994 | 0.882 | 9.7 |
| 500 | 21.39 | 59 | 1.011 | 0.883 | 19.1 |
| 1000 | 29.84 | 82 | 1.019 | 0.884 | 26.9 |
| 2000 | 34.80 | 96 | 1.023 | 0.884 | 31.5 |
| 5000 | 36.03 | 99 | 1.024 | 0.884 | 32.6 |

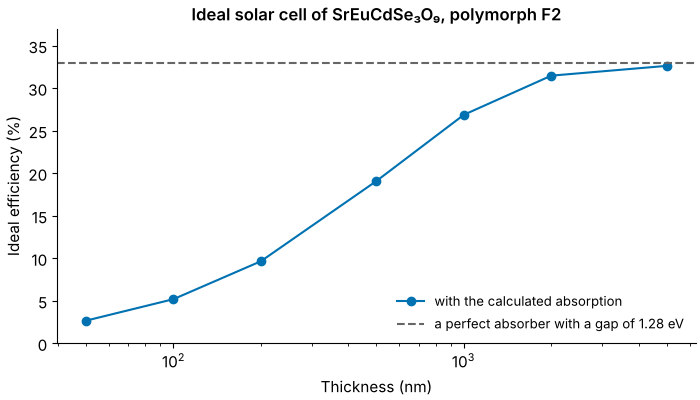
An ideal solar cell's efficiency against the film's thickness, with two passes of the light and a perfect absorber's dark current.

#### Error bars

Each value was found again from the coarser mesh's spectrum, and with the gap raised by its own error bar. Its error bar is the root of the sum of the two changes' squares. That covers the sampling of the Brillouin zone alone. The last column has each value with r²SCAN+rVV10+U's own gap. Neither covers excitons, local fields or the lattice's motion.

|  | Finer mesh | Coarser mesh | Gap raised by its error bar | ± | Shifted by 0.94 eV | With no shift |
| --- | --- | --- | --- | --- | --- | --- |
| Mean electronic permittivity after the shift | 3.981 | 3.988 | 3.979 | 0.007 | 3.660 | 3.972 |
| Least principal permittivity | 3.662 | 3.677 | 3.660 | 0.016 | 3.377 | 3.655 |
| Greatest principal permittivity | 4.193 | 4.195 | 4.190 | 0.003 | 3.845 | 4.184 |
| Mean index at 1064 nm | 2.0404 | 2.0440 | 2.0389 | 0.0039 | 1.9276 | 2.0355 |
| Birefringence at 1064 nm without local fields | 0.1337 | 0.1303 | 0.1335 | 0.0035 | 0.1244 | 0.1330 |
| Energy at which absorption first reaches 1 per µm (eV) | 1.419 | 1.392 | 1.426 | 0.028 | 2.291 | 1.434 |
| Absorption 0.5 eV above the least direct gap (1/µm) | 1.34 | 1.37 | 1.35 | 0.03 | 2.11 | 1.36 |
| Absorption 1 eV above the least direct gap (1/µm) | 0.72 | 0.63 | 0.73 | 0.09 | 1.05 | 0.73 |
| Ideal solar efficiency of a 500 nm film (%) | 19.09 | 19.12 | 19.17 | 0.09 | 13.06 | 19.34 |
| Ideal solar efficiency of a 2 µm film (%) | 31.47 | 31.40 | 31.56 | 0.11 | 17.31 | 31.76 |
| Solar limit of a perfect absorber with the same gap (%) | 32.92 | 32.92 | 32.98 | 0.05 | 17.85 | 33.11 |
| Reflectance at 589 nm (%) | 11.36 | 11.31 | 11.35 | 0.05 | 10.89 | 11.31 |

The error bar of HSE06's gaps is the 0.0060 eV between its two meshes, and covers the mesh alone.

#### Limits

The filling of the f shell comes from one start, and other fillings weren't searched here.

The shift rests on HSE06. Another hybrid can give another gap, which the error bars don't cover.

Local fields differ between the axes, so they can change the birefringence by far more than its error bar here. A self-consistent response to a field includes them, and this spectrum doesn't.

Gaussians at a few k-points give the absorption just above the edge as separate bumps, and what they spill under the least direct gap is cut from ε₂ but kept in ε₁. So the onset and any thin film's efficiency are rough.

Transitions within an open shell (d–d or f–f), which are weak but can set a crystal's colour, aren't described by independent electrons. Nor are the multiplets and the pull of a hole left in such a shell, so an edge that starts on one is rough.

HSE06's gap may not have fully settled, since a run with more cycles gives a slightly different one. The error bars don't cover that.



Further known sources of error: the limited number of empty bands; the electrons' incomplete convergence.

## Carrier masses

The bands are VASP's, in r²SCAN, with a Hubbard U where the polymorph has one.

### Carrier masses of SrEuCdSe3O9 (F2)

State F2-80 stands for 99% of the polymorph at 300 K. Values are also given for F2-1, which has no share of its own.

### Ordering F2-80

#### The bands

The cell, in Å, is the one relaxed in r²SCAN+rVV10, with 60 atoms. Tensors below are in its Cartesian frame, directions in square brackets are the nearest short multiples of its vectors, within 8°, and k-points are fractions of its reciprocal vectors.

```
    6.4497    -0.0017    -0.0017
    2.6205    10.0172     0.0008
    3.1726    -0.7629    13.4436
```

The density was found in r²SCAN+U without spin–orbit coupling, in VASP, with plane waves to 500 eV on a 4×3×2 mesh. rVV10, which serves the forces, is left out. U − J is 5.8 eV on Eu f, as fixed by matching HSE06's gap in this compound. The moments were started parallel, as in the lowest of the calculated orders, though those were compared in another arrangement of the atoms, and the cell ended with 28.0 μB. That state is kept at every temperature. That parts the two spins' edges by over 1.2 eV for holes and 15 meV for electrons. Once heat disorders the moments both spins would count alike, which can double a band's effective density of states and add up to (k/e) ln 2 to the size of its Seebeck coefficient.

VASP printed these iterations, with the energy, its change and the residuals:

```
       N       E                     dE             d eps       ncg     rms          rms(c)
DAV:   1     0.586745389168E+04    0.58675E+04   -0.19601E+05 17080   0.163E+03
DAV:   2     0.378897768454E+03   -0.54886E+04   -0.49639E+04 21600   0.666E+02
DAV:   3    -0.849119582863E+03   -0.12280E+04   -0.11650E+04 26940   0.295E+02
DAV:   4    -0.968394703147E+03   -0.11928E+03   -0.11631E+03 27700   0.987E+01
DAV:   5    -0.976712875934E+03   -0.83182E+01   -0.81969E+01 29370   0.264E+01
DAV:   6    -0.977311707396E+03   -0.59883E+00   -0.59466E+00 29730   0.711E+00    0.842E+01
DAV:   7    -0.816302789528E+03    0.16101E+03   -0.47565E+01 24050   0.275E+01    0.555E+01
DAV:   8    -0.803786975307E+03    0.12516E+02   -0.11845E+02 27090   0.310E+01    0.459E+01
DAV:   9    -0.806012570192E+03   -0.22256E+01   -0.15700E+01 27770   0.109E+01    0.399E+01
DAV:  10    -0.805749102119E+03    0.26347E+00   -0.19085E+00 28310   0.637E+00    0.349E+01
DAV:  11    -0.806198566832E+03   -0.44946E+00   -0.60640E+00 25790   0.129E+01    0.287E+01
DAV:  12    -0.805960709462E+03    0.23786E+00   -0.18895E+00 26180   0.552E+00    0.117E+01
DAV:  13    -0.805831337324E+03    0.12937E+00   -0.62029E-01 30790   0.259E+00    0.607E+00
DAV:  14    -0.805814156095E+03    0.17181E-01   -0.30762E-01 30190   0.174E+00    0.316E+00
DAV:  15    -0.805817660373E+03   -0.35043E-02   -0.12098E-01 30610   0.112E+00    0.217E+00
DAV:  16    -0.805817998331E+03   -0.33796E-03   -0.66712E-02 32810   0.789E-01    0.138E+00
DAV:  17    -0.805819409458E+03   -0.14111E-02   -0.37476E-02 32820   0.480E-01    0.959E-01
DAV:  18    -0.805819197619E+03    0.21184E-03   -0.18658E-02 32630   0.376E-01    0.398E-01
DAV:  19    -0.805818379288E+03    0.81833E-03   -0.10386E-02 30250   0.350E-01    0.292E-01
DAV:  20    -0.805818501243E+03   -0.12196E-03   -0.82646E-03 30740   0.235E-01    0.246E-01
DAV:  21    -0.805818590732E+03   -0.89489E-04   -0.42661E-03 25980   0.177E-01    0.157E-01
DAV:  22    -0.805818574914E+03    0.15817E-04   -0.23261E-03 20410   0.148E-01    0.486E-02
DAV:  23    -0.805818718967E+03   -0.14405E-03   -0.19826E-03 22560   0.106E-01    0.610E-02
DAV:  24    -0.805818815856E+03   -0.96890E-04   -0.93347E-04 14040   0.816E-02    0.344E-02
DAV:  25    -0.805818867950E+03   -0.52093E-04   -0.52974E-04 12700   0.593E-02    0.165E-02
DAV:  26    -0.805818901621E+03   -0.33672E-04   -0.35416E-04 12170   0.445E-02    0.128E-02
DAV:  27    -0.805818920394E+03   -0.18773E-04   -0.22133E-04 11900   0.387E-02    0.948E-03
DAV:  28    -0.805818934393E+03   -0.13999E-04   -0.14805E-04 11880   0.339E-02    0.935E-03
DAV:  29    -0.805818943858E+03   -0.94650E-05   -0.99681E-05 11710   0.308E-02
   1 F= -.80581894E+03 E0= -.80581894E+03  d E =-.183916E-36  mag=    28.0000
```

Transport needs the bands' slopes within a few kT of each edge, which a uniform mesh smooths over where a valley is narrow. So the levels were found on an 8×4×4 mesh. No band bends sharply enough near an edge to need a finer spacing there. The mesh has 68 distinct k-points. 28 valence and 22 conduction levels come within 1.2 eV of the edges, and BoltzTraP2 fitted each by a Fourier series that reaches 99 Å in real space. The density, the levels and the fit took 15435 s on 60 CPUs (AMD EPYC).

These are the levels in eV that VASP returned at those k-points, beginning with the nearest to either edge. V1 is the highest valence level and C1 the lowest conduction level.

| k | V3 | V2 | V1 | C1 | C2 | C3 |
| --- | --- | --- | --- | --- | --- | --- |
| (0.5, 0, 0) | 5.5691 | 5.5776 | 5.6357 | 6.9728 | 6.9849 | 7.2478 |
| (0.5, 0.25, 0) | 5.5721 | 5.5782 | 5.6353 | 6.9874 | 7.0002 | 7.2475 |
| (0.5, 0, 0.25) | 5.5704 | 5.5776 | 5.6352 | 6.9947 | 7.0070 | 7.2358 |
| (0.5, 0.25, 0.25) | 5.5731 | 5.5782 | 5.6348 | 7.0009 | 7.0146 | 7.2336 |
| (0.5, 0.25, −0.25) | 5.5729 | 5.5782 | 5.6348 | 6.9970 | 7.0100 | 7.2138 |
| (0.5, 0.5, 0) | 5.5745 | 5.5789 | 5.6348 | 7.0148 | 7.0251 | 7.2536 |
| (0.5, 0, 0.5) | 5.5717 | 5.5776 | 5.6347 | 7.0249 | 7.0367 | 7.2042 |
| (0.375, 0, 0) | 5.5688 | 5.5783 | 5.6344 | 6.9707 | 6.9821 | 7.2398 |
| (0.375, 0, −0.25) | 5.5698 | 5.5782 | 5.6343 | 6.9882 | 6.9989 | 7.2261 |
| (0.5, 0.5, 0.25) | 5.5752 | 5.5788 | 5.6343 | 7.0102 | 7.0227 | 7.2128 |
| (0.5, 0.25, 0.5) | 5.5738 | 5.5782 | 5.6342 | 7.0129 | 7.0269 | 7.1963 |
| (0.375, 0.25, 0) | 5.5721 | 5.5788 | 5.6341 | 6.9997 | 7.0104 | 7.2559 |
| (0.375, 0.25, −0.25) | 5.5723 | 5.5786 | 5.6340 | 7.0023 | 7.0141 | 7.2122 |
| (0, 0.5, 0) | 5.5752 | 5.5810 | 5.6256 | 6.9477 | 6.9631 | 7.1671 |
| (0.5, 0.5, 0.5) | 5.5758 | 5.5787 | 5.6337 | 7.0057 | 7.0204 | 7.1893 |
| (0.375, 0, 0.25) | 5.5702 | 5.5783 | 5.6336 | 6.9932 | 7.0057 | 7.2226 |
| (0.375, 0, 0.5) | 5.5712 | 5.5784 | 5.6336 | 7.0171 | 7.0285 | 7.1971 |
| (0.375, −0.25, 0) | 5.5710 | 5.5789 | 5.6336 | 6.9669 | 6.9800 | 7.2307 |
| (0.375, −0.25, −0.25) | 5.5719 | 5.5788 | 5.6336 | 6.9820 | 6.9950 | 7.2468 |
| (0.375, 0.25, 0.25) | 5.5731 | 5.5789 | 5.6333 | 7.0104 | 7.0220 | 7.2183 |
| (0.375, 0.25, 0.5) | 5.5733 | 5.5788 | 5.6333 | 7.0130 | 7.0259 | 7.1913 |
| (0.375, 0.5, −0.25) | 5.5743 | 5.5792 | 5.6333 | 6.9994 | 7.0126 | 7.2421 |
| (0.375, 0.5, 0) | 5.5740 | 5.5794 | 5.6332 | 6.9980 | 7.0101 | 7.2590 |
| (0.375, −0.25, 0.25) | 5.5721 | 5.5788 | 5.6327 | 6.9772 | 6.9920 | 7.2110 |
| (0.375, −0.25, 0.5) | 5.5729 | 5.5787 | 5.6327 | 6.9955 | 7.0100 | 7.2130 |
| (0.375, 0.5, 0.25) | 5.5748 | 5.5794 | 5.6323 | 6.9918 | 7.0062 | 7.2201 |
| (0.375, 0.5, 0.5) | 5.5750 | 5.5791 | 5.6323 | 6.9931 | 7.0088 | 7.2111 |
| (0.25, 0, −0.25) | 5.5690 | 5.5795 | 5.6320 | 6.9783 | 6.9886 | 7.2183 |
| (0.25, 0, 0) | 5.5689 | 5.5795 | 5.6315 | 6.9734 | 6.9850 | 7.2208 |
| (0.25, 0, 0.5) | 5.5702 | 5.5797 | 5.6315 | 6.9969 | 7.0087 | 7.2109 |
| (0.25, 0.25, −0.25) | 5.5711 | 5.5798 | 5.6314 | 6.9948 | 7.0074 | 7.2290 |
| (0.25, −0.25, 0) | 5.5708 | 5.5801 | 5.6304 | 6.9505 | 6.9640 | 7.2006 |
| (0.25, 0, 0.25) | 5.5702 | 5.5796 | 5.6310 | 6.9912 | 7.0044 | 7.2135 |
| (0.25, −0.25, −0.25) | 5.5711 | 5.5800 | 5.6310 | 6.9643 | 6.9753 | 7.2360 |
| (0.125, −0.25, 0) | 5.5723 | 5.5805 | 5.6278 | 6.9508 | 6.9655 | 7.1741 |
| (0.25, 0.25, 0) | 5.5719 | 5.5799 | 5.6308 | 6.9959 | 7.0079 | 7.2619 |
| (0.25, 0.25, 0.5) | 5.5718 | 5.5798 | 5.6308 | 6.9931 | 7.0076 | 7.2081 |
| (0.125, 0.5, 0) | 5.5744 | 5.5810 | 5.6267 | 6.9509 | 6.9660 | 7.1899 |
| (0.25, 0.25, 0.25) | 5.5725 | 5.5799 | 5.6303 | 6.9946 | 7.0085 | 7.2270 |
| (0.25, 0.5, −0.25) | 5.5732 | 5.5803 | 5.6303 | 6.9781 | 6.9912 | 7.2769 |
| (0.25, −0.25, 0.5) | 5.5720 | 5.5800 | 5.6303 | 6.9786 | 6.9919 | 7.2237 |
| (0.125, 0, 0.5) | 5.5701 | 5.5802 | 5.6298 | 6.9766 | 6.9899 | 7.2160 |
| (0.125, 0, −0.25) | 5.5695 | 5.5801 | 5.6298 | 6.9737 | 6.9862 | 7.1967 |
| (0.25, 0.5, 0) | 5.5735 | 5.5805 | 5.6297 | 6.9680 | 6.9822 | 7.2370 |
| (0.25, 0.5, 0.5) | 5.5737 | 5.5802 | 5.6296 | 6.9745 | 6.9900 | 7.2305 |
| (0.25, −0.25, 0.25) | 5.5718 | 5.5800 | 5.6296 | 6.9628 | 6.9786 | 7.1940 |
| (0, 0, 0.5) | 5.5704 | 5.5801 | 5.6292 | 6.9694 | 6.9834 | 7.1893 |
| (0.125, 0, 0) | 5.5699 | 5.5800 | 5.6290 | 6.9766 | 6.9909 | 7.2202 |
| (0.125, 0, 0.25) | 5.5705 | 5.5802 | 5.6290 | 6.9795 | 6.9947 | 7.2313 |
| (0.25, 0.5, 0.25) | 5.5740 | 5.5803 | 5.6289 | 6.9644 | 6.9810 | 7.2096 |
| (0.125, 0.5, 0.25) | 5.5744 | 5.5810 | 5.6266 | 6.9528 | 6.9690 | 7.1874 |
| (0.125, 0.25, 0.5) | 5.5715 | 5.5805 | 5.6288 | 6.9746 | 6.9895 | 7.1981 |
| (0, 0, 0.25) | 5.5706 | 5.5800 | 5.6287 | 6.9714 | 6.9864 | 7.2075 |
| (0.125, 0.25, −0.25) | 5.5719 | 5.5805 | 5.6287 | 6.9811 | 6.9948 | 7.2381 |
| (0.125, −0.25, −0.25) | 5.5722 | 5.5807 | 5.6287 | 6.9550 | 6.9667 | 7.1962 |
| (0.125, −0.25, 0.5) | 5.5727 | 5.5808 | 5.6286 | 6.9662 | 6.9786 | 7.2595 |
| (0, 0.5, 0.25) | 5.5752 | 5.5811 | 5.6263 | 6.9533 | 6.9673 | 7.2007 |
| (0, 0, 0) | 5.5706 | 5.5800 | 5.6281 | 6.9735 | 6.9894 | 7.2288 |
| (0, 0.25, 0.5) | 5.5729 | 5.5806 | 5.6280 | 6.9642 | 6.9775 | 7.2153 |
| (0.125, 0.25, 0) | 5.5725 | 5.5805 | 5.6279 | 6.9767 | 6.9917 | 7.2308 |
| (0.125, 0.25, 0.25) | 5.5721 | 5.5805 | 5.6279 | 6.9703 | 6.9864 | 7.1958 |
| (0.125, 0.5, 0.5) | 5.5740 | 5.5810 | 5.6276 | 6.9634 | 6.9771 | 7.2417 |
| (0.125, 0.5, −0.25) | 5.5741 | 5.5811 | 5.6276 | 6.9614 | 6.9740 | 7.2457 |
| (0.125, −0.25, 0.25) | 5.5730 | 5.5806 | 5.6276 | 6.9617 | 6.9772 | 7.2041 |
| (0, 0.25, 0.25) | 5.5727 | 5.5805 | 5.6275 | 6.9576 | 6.9721 | 7.1727 |
| (0, 0.25, −0.25) | 5.5735 | 5.5806 | 5.6274 | 6.9670 | 6.9815 | 7.2342 |
| (0, 0.5, 0.5) | 5.5751 | 5.5811 | 5.6269 | 6.9591 | 6.9716 | 7.2522 |
| (0, 0.25, 0) | 5.5732 | 5.5805 | 5.6268 | 6.9604 | 6.9762 | 7.1893 |

BoltzTraP2 returned 5.6357 eV for the valence band's top and 6.9460 eV for the conduction band's bottom. Their difference is a gap of 1.310 eV, against 0.113 eV in the run that relaxed the cell, which had rVV10 and other settings, and no Hubbard term. The gap is left as it is, with no hybrid's correction.

A series can swing between its points, so 40 further k-points beside the edges were calculated and kept out of the fit:

| k | V1 calculated | V1 fitted | C1 calculated | C1 fitted |
| --- | --- | --- | --- | --- |
| (0.009, 0.493, 0.011) | 5.6256 | 5.6256 | 6.9478 | 6.9477 |
| (0.006, −0.461, −0.028) | 5.6256 | 5.6257 | 6.9479 | 6.9478 |
| (−0.024, −0.476, 0.071) | 5.6257 | 5.6258 | 6.9495 | 6.9494 |
| (−0.044, −0.398, −0.057) | 5.6260 | 5.6260 | 6.9519 | 6.9518 |
| (0.134, 0.493, 0.011) | 5.6268 | 5.6268 | 6.9518 | 6.9519 |
| (0.131, −0.461, −0.028) | 5.6269 | 5.6269 | 6.9494 | 6.9494 |
| (0.101, −0.476, 0.071) | 5.6262 | 5.6262 | 6.9478 | 6.9477 |
| (0.081, −0.398, −0.057) | 5.6264 | 5.6265 | 6.9470 | 6.9470 |
| (0.134, 0.493, 0.261) | 5.6267 | 5.6267 | 6.9537 | 6.9538 |
| (0.131, −0.461, 0.222) | 5.6266 | 5.6266 | 6.9512 | 6.9511 |
| (0.101, −0.476, 0.321) | 5.6267 | 5.6267 | 6.9553 | 6.9552 |
| (0.081, −0.398, 0.193) | 5.6263 | 5.6263 | 6.9517 | 6.9515 |
| (0.134, −0.257, 0.011) | 5.6278 | 5.6278 | 6.9500 | 6.9500 |
| (0.131, −0.211, −0.028) | 5.6282 | 5.6283 | 6.9532 | 6.9532 |
| (0.101, −0.226, 0.071) | 5.6275 | 5.6275 | 6.9565 | 6.9566 |
| (0.081, −0.148, −0.057) | 5.6281 | 5.6281 | 6.9618 | 6.9619 |
| (0.259, −0.257, 0.011) | 5.6305 | 5.6305 | 6.9511 | 6.9510 |
| (0.256, −0.211, −0.028) | 5.6309 | 5.6309 | 6.9523 | 6.9522 |
| (0.226, −0.226, 0.071) | 5.6296 | 5.6297 | 6.9517 | 6.9519 |
| (0.206, −0.148, −0.057) | 5.6301 | 5.6302 | 6.9560 | 6.9561 |
| (0.384, −0.007, 0.011) | 5.6345 | 5.6345 | 6.9705 | 6.9704 |
| (0.381, 0.039, −0.028) | 5.6346 | 5.6346 | 6.9739 | 6.9743 |
| (0.351, 0.024, 0.071) | 5.6337 | 5.6337 | 6.9759 | 6.9764 |
| (0.331, 0.102, −0.057) | 5.6336 | 5.6336 | 6.9822 | 6.9834 |
| (0.384, −0.007, −0.239) | 5.6345 | 5.6344 | 6.9871 | 6.9871 |
| (0.381, 0.039, −0.278) | 5.6344 | 5.6344 | 6.9946 | 6.9948 |
| (0.351, 0.024, −0.179) | 5.6341 | 5.6341 | 6.9799 | 6.9801 |
| (0.331, 0.102, −0.307) | 5.6335 | 5.6335 | 6.9970 | 6.9974 |
| (−0.491, −0.007, 0.011) | 5.6357 | 5.6357 | 6.9729 | 6.9729 |
| (−0.494, 0.039, −0.028) | 5.6357 | 5.6357 | 6.9732 | 6.9732 |
| (0.476, 0.024, 0.071) | 5.6356 | 5.6356 | 6.9752 | 6.9751 |
| (0.456, 0.102, −0.057) | 5.6355 | 5.6355 | 6.9782 | 6.9782 |
| (−0.491, −0.007, 0.261) | 5.6352 | 5.6352 | 6.9963 | 6.9963 |
| (−0.494, 0.039, 0.222) | 5.6353 | 5.6353 | 6.9905 | 6.9906 |
| (0.476, 0.024, 0.321) | 5.6349 | 5.6349 | 7.0068 | 7.0071 |
| (0.456, 0.102, 0.193) | 5.6351 | 5.6351 | 6.9907 | 6.9916 |
| (−0.491, 0.243, 0.011) | 5.6353 | 5.6353 | 6.9854 | 6.9854 |
| (−0.494, 0.289, −0.028) | 5.6352 | 5.6352 | 6.9916 | 6.9915 |
| (0.476, 0.274, 0.071) | 5.6352 | 5.6352 | 6.9956 | 6.9957 |
| (0.456, 0.352, −0.057) | 5.6349 | 5.6349 | 7.0064 | 7.0058 |

Over all the bands, weighted by how near each level is to its edge, the root mean square miss is 0.5 meV. The series overshoots the calculated edges by 2 meV at most.

#### Valleys and band edges

A valley is a minimum of a band's distance from the gap. Minima with a barrier of under 15 meV between them count as one valley, which is placed at a point of symmetry if it holds one, and its depth is that of its lowest point. These lie within 0.3 eV of their edge. Copies are those that symmetry makes, less any that are joined in that way, and more copies or bands hold more carriers at the same energy. Each band here holds one electron to a cell, since the two spins are counted apart.

| Carriers | k | Depth (eV) | Copies | Bands |
| --- | --- | --- | --- | --- |
| holes | (0.5, 0, 0) | 0.000 | 1 | 1 |
| holes | (0, 0.5, 0.5) | 0.055 | 1 | 1 |
| holes | (0.5, 0.5, 0.5) | 0.060 | 1 | 1 |
| holes | (0, 0, 0) | 0.070 | 1 | 1 |
| holes | (0.5, 0, 0.5) | 0.085 | 1 | 1 |
| holes | (0, 0, 0.5) | 0.097 | 1 | 2 |
| holes | (0, 0, 0) | 0.108 | 1 | 1 |
| holes | (0.5, 0, 0) | 0.115 | 1 | 2 |
| holes | (0, 0, 0.5) | 0.132 | 1 | 1 |
| holes | (0, 0, 0) | 0.143 | 1 | 1 |
| electrons | (0, 0.5, 0) | 0.000 | 1 | 2 |
| electrons | (0, 0.5, 0) | 0.220 | 1 | 2 |
| electrons | (0, 0, 0.5) | 0.278 | 1 | 2 |

The highest valence band is 0.01 eV wide among the calculated points, and the lowest conduction band 0.08 eV.

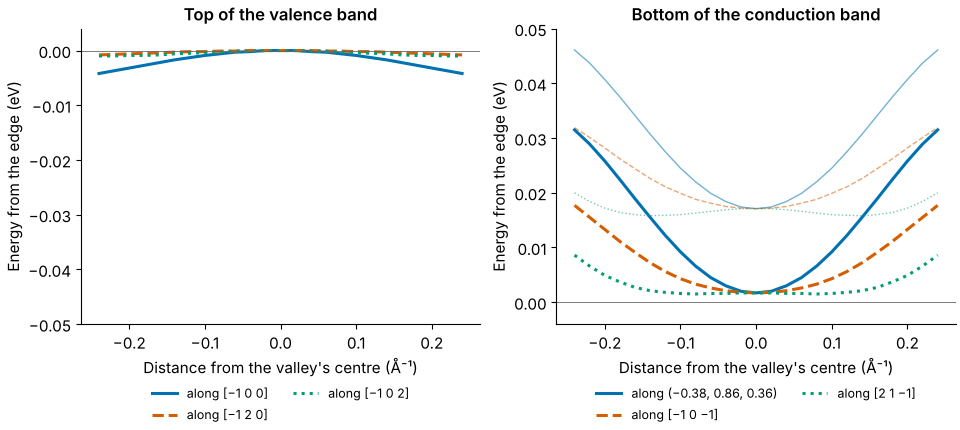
The interpolated bands of ordering F2-80 of SrEuCdSe3O9 (F2) near each edge, in r²SCAN+U, along the three principal axes of that side's conductivity. Thick lines are the band at the edge, and thin ones any of the next three that come into view. The two panels have their own scales.

The band at the holes' edge, in eV from that edge, through k = (0.5, 0, 0):

| Distance (Å⁻¹) | Along [−1 0 0] | Along [−1 2 0] | Along [−1 0 2] |
| --- | --- | --- | --- |
| −0.24 | −0.0042 | −0.0008 | −0.0010 |
| −0.22 | −0.0037 | −0.0007 | −0.0010 |
| −0.20 | −0.0032 | −0.0006 | −0.0009 |
| −0.18 | −0.0027 | −0.0005 | −0.0009 |
| −0.16 | −0.0022 | −0.0004 | −0.0008 |
| −0.14 | −0.0017 | −0.0003 | −0.0006 |
| −0.12 | −0.0013 | −0.0002 | −0.0005 |
| −0.10 | −0.0009 | −0.0002 | −0.0004 |
| −0.08 | −0.0006 | −0.0001 | −0.0003 |
| −0.06 | −0.0003 | −0.0001 | −0.0001 |
| −0.04 | −0.0002 | 0.0000 | −0.0001 |
| −0.02 | 0.0000 | 0.0000 | 0.0000 |
| 0.00 | 0.0000 | 0.0000 | 0.0000 |
| 0.02 | 0.0000 | 0.0000 | 0.0000 |
| 0.04 | −0.0002 | 0.0000 | −0.0001 |
| 0.06 | −0.0003 | −0.0001 | −0.0001 |
| 0.08 | −0.0006 | −0.0001 | −0.0003 |
| 0.10 | −0.0009 | −0.0002 | −0.0004 |
| 0.12 | −0.0013 | −0.0002 | −0.0005 |
| 0.14 | −0.0017 | −0.0003 | −0.0006 |
| 0.16 | −0.0022 | −0.0004 | −0.0008 |
| 0.18 | −0.0027 | −0.0005 | −0.0009 |
| 0.20 | −0.0032 | −0.0006 | −0.0009 |
| 0.22 | −0.0037 | −0.0007 | −0.0010 |
| 0.24 | −0.0042 | −0.0008 | −0.0010 |

Its rise is its mean move away from the gap at ±0.04 Å⁻¹, and a parabola has m/mₑ = 3.81 eV Å² × k² over that rise. These masses are the fitted series' at this one point, and the next section's average over all the warm carriers.

| Along | Rise (meV) | Mass (mₑ) |
| --- | --- | --- |
| [−1 0 0] | 0.20 | flat |
| [−1 2 0] | 0.00 | flat |
| [−1 0 2] | 0.10 | flat |

The band at the electrons' edge, in eV from that edge, through k = (0, 0.5, 0):

| Distance (Å⁻¹) | Along (−0.38, 0.86, 0.36) | Along [−1 0 −1] | Along [2 1 −1] |
| --- | --- | --- | --- |
| −0.24 | 0.0315 | 0.0177 | 0.0086 |
| −0.22 | 0.0289 | 0.0155 | 0.0066 |
| −0.20 | 0.0258 | 0.0133 | 0.0049 |
| −0.18 | 0.0224 | 0.0111 | 0.0037 |
| −0.16 | 0.0189 | 0.0091 | 0.0027 |
| −0.14 | 0.0155 | 0.0072 | 0.0021 |
| −0.12 | 0.0122 | 0.0056 | 0.0018 |
| −0.10 | 0.0092 | 0.0043 | 0.0016 |
| −0.08 | 0.0066 | 0.0033 | 0.0015 |
| −0.06 | 0.0045 | 0.0026 | 0.0016 |
| −0.04 | 0.0030 | 0.0021 | 0.0016 |
| −0.02 | 0.0020 | 0.0018 | 0.0017 |
| 0.00 | 0.0017 | 0.0017 | 0.0017 |
| 0.02 | 0.0020 | 0.0018 | 0.0017 |
| 0.04 | 0.0030 | 0.0021 | 0.0016 |
| 0.06 | 0.0045 | 0.0026 | 0.0016 |
| 0.08 | 0.0066 | 0.0033 | 0.0015 |
| 0.10 | 0.0092 | 0.0043 | 0.0016 |
| 0.12 | 0.0122 | 0.0056 | 0.0018 |
| 0.14 | 0.0155 | 0.0072 | 0.0021 |
| 0.16 | 0.0189 | 0.0091 | 0.0027 |
| 0.18 | 0.0224 | 0.0111 | 0.0037 |
| 0.20 | 0.0258 | 0.0133 | 0.0049 |
| 0.22 | 0.0289 | 0.0155 | 0.0066 |
| 0.24 | 0.0315 | 0.0177 | 0.0086 |

Its rises and masses are found in the same way. A rise that is smaller than the fit's miss gives only a rough mass.

| Along | Rise (meV) | Mass (mₑ) |
| --- | --- | --- |
| (−0.38, 0.86, 0.36) | 1.30 | 4.7 |
| [−1 0 −1] | 0.40 | 15 |
| [2 1 −1] | −0.10 | flat |

#### Effective masses

The mass that counts for conduction averages over every valley and band that the carriers occupy. With one time τ between collisions, σ = ne²τ/m, so the calculated σ/τ and n give the tensor 1/m without any knowledge of τ.

For holes at 300 K, BoltzTraP2 returned these densities and conductivities, with σ/τ in 10¹⁶ S/(m s):

| Fermi level into the band (eV) | Holes per cm³ | xx | xy | xz | yy | yz | zz |
| --- | --- | --- | --- | --- | --- | --- | --- |
| −0.300 | 1.28×10¹⁶ | 0.0000 | 0.0000 | 0.0000 | 0.0000 | 0.0000 | 0.0000 |
| −0.280 | 2.77×10¹⁶ | 0.0001 | 0.0000 | 0.0000 | 0.0000 | 0.0000 | 0.0000 |
| −0.260 | 5.99×10¹⁶ | 0.0002 | 0.0000 | 0.0000 | 0.0000 | 0.0000 | 0.0000 |
| −0.240 | 1.30×10¹⁷ | 0.0004 | 0.0000 | 0.0000 | 0.0001 | 0.0000 | 0.0001 |
| −0.220 | 2.82×10¹⁷ | 0.0009 | 0.0000 | 0.0000 | 0.0002 | 0.0000 | 0.0001 |
| −0.200 | 6.10×10¹⁷ | 0.0020 | 0.0001 | −0.0001 | 0.0005 | 0.0000 | 0.0003 |
| −0.180 | 1.32×10¹⁸ | 0.0043 | 0.0002 | −0.0001 | 0.0010 | 0.0000 | 0.0006 |
| −0.160 | 2.87×10¹⁸ | 0.0093 | 0.0005 | −0.0002 | 0.0023 | −0.0001 | 0.0012 |
| −0.140 | 6.20×10¹⁸ | 0.0202 | 0.0010 | −0.0005 | 0.0049 | −0.0001 | 0.0027 |
| −0.120 | 1.34×10¹⁹ | 0.0433 | 0.0021 | −0.0011 | 0.0105 | −0.0002 | 0.0058 |
| −0.100 | 2.89×10¹⁹ | 0.0924 | 0.0046 | −0.0024 | 0.0226 | −0.0005 | 0.0124 |
| −0.080 | 6.17×10¹⁹ | 0.1934 | 0.0098 | −0.0051 | 0.0480 | −0.0011 | 0.0261 |

Between those rows, the 1.0×10¹⁷ holes per cm³ of a net doping of 10¹⁷ have this σ/τ, in the same unit:

```
    0.000326     0.000016    -0.000009
    0.000016     0.000079    -0.000002
   -0.000009    -0.000002     0.000043
```

Dividing by ne²/mₑ = 0.2818, also in that unit, gives 1/m in 1/mₑ:

```
    0.00116     0.00006    -0.00003
    0.00006     0.00028    -0.00001
   -0.00003    -0.00001     0.00015
```

Its principal masses are over 30 along [1 0 0], over 30 along [−1 2 0] and over 30 along [−1 0 2]. The conductivity mass of grains side by side is their harmonic mean, 1890 mₑ, which says only that the band is flat and its carriers are localised. The Fermi level lies 0.247 eV from the edge, inside the gap, where one parabolic band of free electrons would hold 1.79×10¹⁵ per cm³. The density-of-states mass is therefore (1.00×10¹⁷/1.79×10¹⁵)^(2/3) = 14.6 mₑ.

With four different tenths of the k-points left out of the fit, though never the two at the edges, the conductivity mass is 1894, 1897, 1893 and 1887. Its largest change, 12 mₑ, is taken as the error from the sampling.

For electrons at 300 K, BoltzTraP2 returned these densities and conductivities, with σ/τ in 10¹⁶ S/(m s):

| Fermi level into the band (eV) | Electrons per cm³ | xx | xy | xz | yy | yz | zz |
| --- | --- | --- | --- | --- | --- | --- | --- |
| −0.280 | 1.19×10¹⁶ | 0.0014 | −0.0004 | 0.0001 | 0.0018 | 0.0003 | 0.0014 |
| −0.260 | 2.58×10¹⁶ | 0.0029 | −0.0009 | 0.0003 | 0.0039 | 0.0007 | 0.0031 |
| −0.240 | 5.59×10¹⁶ | 0.0064 | −0.0019 | 0.0006 | 0.0085 | 0.0016 | 0.0068 |
| −0.220 | 1.21×10¹⁷ | 0.0138 | −0.0041 | 0.0014 | 0.0185 | 0.0035 | 0.0147 |
| −0.200 | 2.63×10¹⁷ | 0.0299 | −0.0088 | 0.0030 | 0.0400 | 0.0076 | 0.0319 |
| −0.180 | 5.69×10¹⁷ | 0.0647 | −0.0192 | 0.0066 | 0.0866 | 0.0165 | 0.0692 |
| −0.160 | 1.23×10¹⁸ | 0.1401 | −0.0415 | 0.0143 | 0.1877 | 0.0358 | 0.1499 |
| −0.140 | 2.67×10¹⁸ | 0.3033 | −0.0898 | 0.0310 | 0.4062 | 0.0774 | 0.3245 |
| −0.120 | 5.78×10¹⁸ | 0.6556 | −0.1940 | 0.0669 | 0.8772 | 0.1671 | 0.7011 |
| −0.100 | 1.25×10¹⁹ | 1.4122 | −0.4173 | 0.1443 | 1.8870 | 0.3589 | 1.5092 |
| −0.080 | 2.68×10¹⁹ | 3.0200 | −0.8895 | 0.3089 | 4.0233 | 0.7631 | 3.2226 |
| −0.060 | 5.69×10¹⁹ | 6.3609 | −1.8614 | 0.6524 | 8.4216 | 1.5881 | 6.7674 |

Between those rows, the 1.0×10¹⁷ electrons per cm³ of a net doping of 10¹⁷ have this σ/τ, in the same unit:

```
    0.011363    -0.003366     0.001160
   -0.003366     0.015222     0.002903
    0.001160     0.002903     0.012159
```

Dividing by ne²/mₑ = 0.2818, also in that unit, gives 1/m in 1/mₑ:

```
    0.04032    -0.01195     0.00411
   -0.01195     0.05402     0.01030
    0.00411     0.01030     0.04315
```

Its principal masses are 16 along (−0.38, 0.86, 0.36), 22 along [1 0 1] and over 30 along [2 1 −1]. The conductivity mass of grains side by side is their harmonic mean, 21.8 mₑ. The Fermi level lies 0.225 eV from the edge, inside the gap, where one parabolic band of free electrons would hold 4.13×10¹⁵ per cm³. The density-of-states mass is therefore (1.00×10¹⁷/4.13×10¹⁵)^(2/3) = 8.38 mₑ.

With four different tenths of the k-points left out of the fit, though never the two at the edges, the conductivity mass is 22.02, 22.00, 21.88 and 22.00. Its largest change, 0.20 mₑ, is taken as the error from the sampling. BoltzTraP2's four fits and sums, for both carriers, took 9 s on 4 CPUs (AMD EPYC).

Hotter carriers reach further from the edge, where a band is no longer a parabola and other valleys begin:

| Carriers | T (K) | Lightest | Middle | Heaviest | Conductivity mass | Density-of-states mass |
| --- | --- | --- | --- | --- | --- | --- |
| holes | 300 | over 30 | over 30 | over 30 | over 30 | 14.6 |
| holes | 600 | over 30 | over 30 | over 30 | over 30 | 13.6 |
| holes | 900 | over 30 | over 30 | over 30 | over 30 | 13.3 |
| electrons | 300 | 15.7 | 21.7 | over 30 | 21.8 | 8.38 |
| electrons | 600 | 28.9 | over 30 | over 30 | over 30 | 6.31 |
| electrons | 900 | over 30 | over 30 | over 30 | over 30 | 5.07 |

#### The undoped crystal

A band holds carriers as N = 2(m kT/2πħ²)^(3/2) levels at its edge would, with m the density-of-states mass above. Heat then excites nᵢ = √(N_c N_v) exp(−E_g/2kT) of each kind. The gap is 1.310 eV, as these bands have it, and is kept at its value for atoms at rest.

| T (K) | N_c (per cm³) | N_v (per cm³) | E_g/2kT | nᵢ (per cm³) | Fermi level above the valence top (eV) |
| --- | --- | --- | --- | --- | --- |
| 300 | 6.08×10²⁰ | 1.40×10²¹ | 25.34 | 9.10×10⁹ | 0.666 |
| 600 | 1.13×10²¹ | 3.57×10²¹ | 12.67 | 6.29×10¹⁵ | 0.685 |
| 900 | 1.49×10²¹ | 6.30×10²¹ | 8.45 | 6.57×10¹⁷ | 0.711 |

### Ordering F2-1

#### The bands

The cell, in Å, is the one relaxed in r²SCAN+rVV10, with 60 atoms. Tensors below are in its Cartesian frame, directions in square brackets are the nearest short multiples of its vectors, within 8°, and k-points are fractions of its reciprocal vectors.

```
    6.5619     0.0070     0.0064
    2.9033     9.9411    -0.0043
    3.0890    -0.8232    13.5355
```

The density was found in r²SCAN+U without spin–orbit coupling, in VASP, with plane waves to 500 eV on a 4×3×2 mesh. rVV10, which serves the forces, is left out. U − J is 5.8 eV on Eu f, as fixed by matching HSE06's gap in this compound. The moments were started parallel, as in the lowest of the calculated orders, and the cell ended with 28.0 μB. That state is kept at every temperature. That parts the two spins' edges by over 1.2 eV for holes and 20 meV for electrons. Once heat disorders the moments both spins would count alike, which can double a band's effective density of states and add up to (k/e) ln 2 to the size of its Seebeck coefficient.

VASP printed these iterations, with the energy, its change and the residuals:

```
       N       E                     dE             d eps       ncg     rms          rms(c)
DAV:   1     0.582944238880E+04    0.58294E+04   -0.19605E+05 17080   0.162E+03
DAV:   2     0.372897765504E+03   -0.54565E+04   -0.49274E+04 21710   0.661E+02
DAV:   3    -0.850891384110E+03   -0.12238E+04   -0.11614E+04 27000   0.294E+02
DAV:   4    -0.969560199084E+03   -0.11867E+03   -0.11579E+03 27680   0.987E+01
DAV:   5    -0.977817123897E+03   -0.82569E+01   -0.81429E+01 29480   0.264E+01
DAV:   6    -0.978399947687E+03   -0.58282E+00   -0.57898E+00 29720   0.707E+00    0.842E+01
DAV:   7    -0.816694824720E+03    0.16171E+03   -0.47730E+01 24120   0.276E+01    0.556E+01
DAV:   8    -0.803935774015E+03    0.12759E+02   -0.12109E+02 27280   0.316E+01    0.459E+01
DAV:   9    -0.806190769406E+03   -0.22550E+01   -0.15711E+01 27420   0.108E+01    0.397E+01
DAV:  10    -0.805938115865E+03    0.25265E+00   -0.20131E+00 28190   0.653E+00    0.352E+01
DAV:  11    -0.806355323194E+03   -0.41721E+00   -0.57658E+00 25700   0.124E+01    0.271E+01
DAV:  12    -0.806177842017E+03    0.17748E+00   -0.18168E+00 26300   0.527E+00    0.121E+01
DAV:  13    -0.806017041868E+03    0.16080E+00   -0.71081E-01 30800   0.302E+00    0.542E+00
DAV:  14    -0.806014417284E+03    0.26246E-02   -0.26867E-01 29940   0.153E+00    0.360E+00
DAV:  15    -0.806015335094E+03   -0.91781E-03   -0.12015E-01 27850   0.126E+00    0.206E+00
DAV:  16    -0.806016564568E+03   -0.12295E-02   -0.78751E-02 31990   0.817E-01    0.937E-01
DAV:  17    -0.806018181259E+03   -0.16167E-02   -0.39089E-02 32950   0.501E-01    0.798E-01
DAV:  18    -0.806016807595E+03    0.13737E-02   -0.18811E-02 31600   0.485E-01    0.273E-01
DAV:  19    -0.806016794578E+03    0.13017E-04   -0.13277E-02 31890   0.352E-01    0.222E-01
DAV:  20    -0.806016683834E+03    0.11074E-03   -0.73356E-03 31120   0.253E-01    0.156E-01
DAV:  21    -0.806016793993E+03   -0.11016E-03   -0.45003E-03 28300   0.167E-01    0.133E-01
DAV:  22    -0.806016749990E+03    0.44003E-04   -0.22207E-03 19120   0.149E-01    0.668E-02
DAV:  23    -0.806016746685E+03    0.33054E-05   -0.14998E-03 18370   0.120E-01    0.815E-02
DAV:  24    -0.806016832724E+03   -0.86040E-04   -0.97153E-04 14560   0.884E-02    0.371E-02
DAV:  25    -0.806016885036E+03   -0.52311E-04   -0.54723E-04 12740   0.713E-02    0.292E-02
DAV:  26    -0.806016919514E+03   -0.34478E-04   -0.36307E-04 12330   0.527E-02    0.202E-02
DAV:  27    -0.806016945730E+03   -0.26216E-04   -0.24248E-04 11900   0.484E-02    0.117E-02
DAV:  28    -0.806016963862E+03   -0.18132E-04   -0.15935E-04 11880   0.402E-02    0.110E-02
DAV:  29    -0.806016975295E+03   -0.11433E-04   -0.10860E-04 11800   0.376E-02
   1 F= -.80601698E+03 E0= -.80601698E+03  d E =-.232322E-33  mag=    28.0000
```

Transport needs the bands' slopes within a few kT of each edge, which a uniform mesh smooths over where a valley is narrow. So the levels were found on an 8×4×4 mesh. No band bends sharply enough near an edge to need a finer spacing there. The mesh has 68 distinct k-points. 28 valence and 22 conduction levels come within 1.2 eV of the edges, and BoltzTraP2 fitted each by a Fourier series that reaches 100 Å in real space. The density, the levels and the fit took 8184 s on 60 CPUs (AMD EPYC).

These are the levels in eV that VASP returned at those k-points, beginning with the nearest to either edge. V1 is the highest valence level and C1 the lowest conduction level.

| k | V3 | V2 | V1 | C1 | C2 | C3 |
| --- | --- | --- | --- | --- | --- | --- |
| (0, 0.5, 0) | 5.4260 | 5.4418 | 5.4738 | 6.8148 | 6.8345 | 7.0011 |
| (0.5, 0, 0.5) | 5.4203 | 5.4450 | 5.4800 | 6.9327 | 6.9420 | 7.0415 |
| (0.5, 0.25, 0.25) | 5.4203 | 5.4436 | 5.4799 | 6.9219 | 6.9349 | 7.0271 |
| (0.5, 0.25, 0.5) | 5.4203 | 5.4436 | 5.4799 | 6.9045 | 6.9154 | 7.0512 |
| (0.5, 0, 0.25) | 5.4204 | 5.4448 | 5.4798 | 6.9147 | 6.9259 | 7.0209 |
| (0.5, 0.25, 0) | 5.4204 | 5.4435 | 5.4798 | 6.8977 | 6.9115 | 7.0219 |
| (0.5, 0.25, −0.25) | 5.4204 | 5.4436 | 5.4798 | 6.8863 | 6.8980 | 7.0349 |
| (0.5, 0, 0) | 5.4205 | 5.4447 | 5.4797 | 6.8992 | 6.9116 | 7.0065 |
| (0.5, 0.5, 0) | 5.4202 | 5.4425 | 5.4797 | 6.9070 | 6.9227 | 7.0545 |
| (0.5, 0.5, 0.25) | 5.4201 | 5.4423 | 5.4796 | 6.8917 | 6.9053 | 7.0669 |
| (0.5, 0.5, 0.5) | 5.4202 | 5.4423 | 5.4796 | 6.8809 | 6.8930 | 7.0594 |
| (0.375, 0, 0.5) | 5.4219 | 5.4449 | 5.4792 | 6.9268 | 6.9384 | 7.0447 |
| (0.375, 0.25, −0.25) | 5.4227 | 5.4432 | 5.4792 | 6.8936 | 6.9065 | 7.0471 |
| (0.375, 0, 0.25) | 5.4219 | 5.4448 | 5.4791 | 6.9158 | 6.9284 | 7.0247 |
| (0.375, 0, −0.25) | 5.4220 | 5.4448 | 5.4791 | 6.9092 | 6.9221 | 7.0311 |
| (0.375, 0.25, 0) | 5.4226 | 5.4431 | 5.4791 | 6.9117 | 6.9259 | 7.0398 |
| (0.375, 0.25, 0.25) | 5.4224 | 5.4432 | 5.4791 | 6.9120 | 6.9250 | 7.0508 |
| (0.375, 0.25, 0.5) | 5.4225 | 5.4433 | 5.4791 | 6.8951 | 6.9071 | 7.0510 |
| (0.375, 0, 0) | 5.4220 | 5.4447 | 5.4789 | 6.8997 | 6.9133 | 7.0147 |
| (0.375, −0.25, −0.25) | 5.4221 | 5.4427 | 5.4787 | 6.9176 | 6.9348 | 7.0390 |
| (0.375, 0.5, −0.25) | 5.4225 | 5.4413 | 5.4786 | 6.9048 | 6.9207 | 7.0741 |
| (0.375, −0.25, 0.5) | 5.4221 | 5.4428 | 5.4786 | 6.9109 | 6.9256 | 7.0753 |
| (0.375, 0.5, 0) | 5.4224 | 5.4414 | 5.4784 | 6.8980 | 6.9155 | 7.0689 |
| (0.375, 0.5, 0.5) | 5.4225 | 5.4412 | 5.4784 | 6.8826 | 6.8970 | 7.0801 |
| (0.375, −0.25, 0) | 5.4222 | 5.4428 | 5.4783 | 6.8841 | 6.9009 | 7.0289 |
| (0.375, −0.25, 0.25) | 5.4222 | 5.4428 | 5.4783 | 6.8820 | 6.8970 | 7.0437 |
| (0.375, 0.5, 0.25) | 5.4224 | 5.4413 | 5.4782 | 6.8775 | 6.8929 | 7.0758 |
| (0.25, 0, 0.5) | 5.4245 | 5.4456 | 5.4775 | 6.9041 | 6.9210 | 7.0527 |
| (0.25, 0, 0) | 5.4244 | 5.4454 | 5.4773 | 6.8910 | 6.9083 | 7.0312 |
| (0.25, 0, 0.25) | 5.4244 | 5.4455 | 5.4773 | 6.8986 | 6.9148 | 7.0502 |
| (0.25, 0, −0.25) | 5.4245 | 5.4455 | 5.4773 | 6.8953 | 6.9132 | 7.0368 |
| (0.25, 0.25, −0.25) | 5.4259 | 5.4426 | 5.4770 | 6.8958 | 6.9135 | 7.0708 |
| (0.25, 0.25, 0.5) | 5.4257 | 5.4426 | 5.4769 | 6.8820 | 6.8980 | 7.0712 |
| (0.25, 0.25, 0) | 5.4257 | 5.4425 | 5.4768 | 6.8966 | 6.9146 | 7.0950 |
| (0.25, 0.25, 0.25) | 5.4256 | 5.4426 | 5.4768 | 6.8824 | 6.8987 | 7.0919 |
| (0.25, −0.25, 0.5) | 5.4245 | 5.4427 | 5.4767 | 6.8996 | 6.9182 | 7.0823 |
| (0.25, −0.25, −0.25) | 5.4244 | 5.4427 | 5.4766 | 6.8904 | 6.9104 | 7.0394 |
| (0.25, −0.25, 0.25) | 5.4244 | 5.4427 | 5.4764 | 6.8715 | 6.8896 | 7.0502 |
| (0.25, 0.5, −0.25) | 5.4257 | 5.4398 | 5.4763 | 6.8901 | 6.9095 | 7.0708 |
| (0.25, −0.25, 0) | 5.4244 | 5.4427 | 5.4763 | 6.8631 | 6.8821 | 7.0264 |
| (0.25, 0.5, 0.5) | 5.4257 | 5.4396 | 5.4761 | 6.8774 | 6.8949 | 7.0921 |
| (0.125, 0, 0.5) | 5.4249 | 5.4479 | 5.4759 | 6.8740 | 6.8953 | 7.0383 |
| (0.25, 0.5, 0) | 5.4256 | 5.4399 | 5.4759 | 6.8663 | 6.8860 | 7.0602 |
| (0.125, 0, 0.25) | 5.4248 | 5.4478 | 5.4758 | 6.8660 | 6.8863 | 7.0641 |
| (0.25, 0.5, 0.25) | 5.4256 | 5.4398 | 5.4758 | 6.8575 | 6.8757 | 7.0673 |
| (0.125, 0, 0) | 5.4247 | 5.4477 | 5.4757 | 6.8627 | 6.8832 | 7.0490 |
| (0.125, 0, −0.25) | 5.4248 | 5.4478 | 5.4757 | 6.8698 | 6.8914 | 7.0269 |
| (0, 0, 0.5) | 5.4245 | 5.4494 | 5.4753 | 6.8602 | 6.8830 | 7.0274 |
| (0.125, −0.25, 0.5) | 5.4248 | 5.4445 | 5.4753 | 6.8668 | 6.8875 | 7.0452 |
| (0.125, −0.25, 0.25) | 5.4248 | 5.4445 | 5.4752 | 6.8522 | 6.8724 | 7.0470 |
| (0, 0, 0) | 5.4242 | 5.4492 | 5.4751 | 6.8454 | 6.8674 | 7.0599 |
| (0, 0, 0.25) | 5.4243 | 5.4493 | 5.4751 | 6.8524 | 6.8747 | 7.0440 |
| (0.125, 0.25, 0.5) | 5.4260 | 5.4442 | 5.4751 | 6.8601 | 6.8793 | 7.0457 |
| (0.125, 0.25, −0.25) | 5.4259 | 5.4441 | 5.4751 | 6.8665 | 6.8875 | 7.0642 |
| (0.125, −0.25, −0.25) | 5.4248 | 5.4445 | 5.4751 | 6.8505 | 6.8711 | 7.0124 |
| (0.125, 0.25, 0) | 5.4259 | 5.4441 | 5.4750 | 6.8529 | 6.8734 | 7.0691 |
| (0.125, 0.25, 0.25) | 5.4259 | 5.4442 | 5.4750 | 6.8474 | 6.8664 | 7.0497 |
| (0.125, −0.25, 0) | 5.4248 | 5.4445 | 5.4749 | 6.8384 | 6.8585 | 7.0098 |
| (0, 0.25, 0.5) | 5.4249 | 5.4457 | 5.4747 | 6.8470 | 6.8677 | 7.0243 |
| (0, 0.25, −0.25) | 5.4248 | 5.4455 | 5.4746 | 6.8432 | 6.8646 | 7.0442 |
| (0.125, 0.5, 0.5) | 5.4262 | 5.4406 | 5.4746 | 6.8538 | 6.8727 | 7.0562 |
| (0, 0.25, 0.25) | 5.4249 | 5.4457 | 5.4745 | 6.8321 | 6.8521 | 7.0052 |
| (0.125, 0.5, −0.25) | 5.4262 | 5.4407 | 5.4745 | 6.8489 | 6.8690 | 7.0381 |
| (0, 0.25, 0) | 5.4248 | 5.4456 | 5.4744 | 6.8294 | 6.8502 | 7.0203 |
| (0.125, 0.5, 0.25) | 5.4262 | 5.4407 | 5.4743 | 6.8348 | 6.8538 | 7.0345 |
| (0.125, 0.5, 0) | 5.4262 | 5.4407 | 5.4742 | 6.8302 | 6.8503 | 7.0210 |
| (0, 0.5, 0.5) | 5.4258 | 5.4418 | 5.4741 | 6.8376 | 6.8568 | 7.0358 |
| (0, 0.5, 0.25) | 5.4259 | 5.4418 | 5.4740 | 6.8256 | 6.8450 | 7.0182 |

BoltzTraP2 returned 5.4800 eV for the valence band's top and 6.8148 eV for the conduction band's bottom. Their difference is a gap of 1.335 eV, against 0.100 eV in the run that relaxed the cell, which had rVV10 and other settings, and no Hubbard term. The gap is left as it is, with no hybrid's correction.

A series can swing between its points, so 40 further k-points beside the edges were calculated and kept out of the fit:

| k | V1 calculated | V1 fitted | C1 calculated | C1 fitted |
| --- | --- | --- | --- | --- |
| (0.009, 0.243, 0.011) | 5.4744 | 5.4744 | 6.8303 | 6.8303 |
| (0.006, 0.289, −0.028) | 5.4743 | 5.4743 | 6.8271 | 6.8271 |
| (−0.024, 0.274, 0.071) | 5.4743 | 5.4743 | 6.8255 | 6.8255 |
| (−0.044, 0.352, −0.057) | 5.4741 | 5.4741 | 6.8225 | 6.8223 |
| (0.009, 0.243, 0.261) | 5.4745 | 5.4745 | 6.8333 | 6.8333 |
| (0.006, 0.289, 0.222) | 5.4743 | 5.4743 | 6.8276 | 6.8276 |
| (−0.024, 0.274, 0.321) | 5.4745 | 5.4745 | 6.8358 | 6.8360 |
| (−0.044, 0.352, 0.193) | 5.4742 | 5.4742 | 6.8252 | 6.8254 |
| (0.009, 0.493, 0.011) | 5.4738 | 5.4738 | 6.8149 | 6.8149 |
| (0.006, −0.461, −0.028) | 5.4738 | 5.4738 | 6.8151 | 6.8152 |
| (−0.024, −0.476, 0.071) | 5.4738 | 5.4738 | 6.8175 | 6.8175 |
| (−0.044, −0.398, −0.057) | 5.4739 | 5.4739 | 6.8198 | 6.8198 |
| (0.009, 0.493, 0.261) | 5.4740 | 5.4740 | 6.8258 | 6.8258 |
| (0.006, −0.461, 0.222) | 5.4740 | 5.4740 | 6.8250 | 6.8250 |
| (−0.024, −0.476, 0.321) | 5.4740 | 5.4741 | 6.8332 | 6.8331 |
| (−0.044, −0.398, 0.193) | 5.4741 | 5.4741 | 6.8318 | 6.8318 |
| (0.134, 0.493, 0.011) | 5.4743 | 5.4743 | 6.8322 | 6.8322 |
| (0.131, −0.461, −0.028) | 5.4743 | 5.4743 | 6.8316 | 6.8317 |
| (0.101, −0.476, 0.071) | 5.4741 | 5.4740 | 6.8239 | 6.8237 |
| (0.081, −0.398, −0.057) | 5.4741 | 5.4741 | 6.8227 | 6.8228 |
| (−0.491, −0.007, 0.011) | 5.4797 | 5.4797 | 6.8992 | 6.8992 |
| (−0.494, 0.039, −0.028) | 5.4797 | 5.4797 | 6.8985 | 6.8985 |
| (0.476, 0.024, 0.071) | 5.4797 | 5.4797 | 6.9020 | 6.9023 |
| (0.456, 0.102, −0.057) | 5.4797 | 5.4797 | 6.8976 | 6.8981 |
| (−0.491, −0.007, 0.261) | 5.4798 | 5.4798 | 6.9148 | 6.9148 |
| (−0.494, 0.039, 0.222) | 5.4798 | 5.4798 | 6.9152 | 6.9153 |
| (0.476, 0.024, 0.321) | 5.4799 | 5.4799 | 6.9250 | 6.9247 |
| (0.456, 0.102, 0.193) | 5.4799 | 5.4798 | 6.9183 | 6.9189 |
| (−0.491, −0.007, −0.489) | 5.4800 | 5.4800 | 6.9326 | 6.9326 |
| (−0.494, 0.039, 0.472) | 5.4800 | 5.4800 | 6.9324 | 6.9322 |
| (0.476, 0.024, −0.429) | 5.4799 | 5.4799 | 6.9283 | 6.9286 |
| (0.456, 0.102, 0.443) | 5.4800 | 5.4800 | 6.9275 | 6.9269 |
| (−0.491, 0.243, 0.011) | 5.4798 | 5.4798 | 6.8978 | 6.8978 |
| (−0.494, 0.289, −0.028) | 5.4798 | 5.4798 | 6.8950 | 6.8951 |
| (0.476, 0.274, 0.071) | 5.4799 | 5.4799 | 6.9093 | 6.9091 |
| (0.456, 0.352, −0.057) | 5.4797 | 5.4797 | 6.9015 | 6.9020 |
| (−0.491, 0.243, 0.261) | 5.4799 | 5.4799 | 6.9228 | 6.9227 |
| (−0.494, 0.289, 0.222) | 5.4799 | 5.4798 | 6.9190 | 6.9185 |
| (0.476, 0.274, 0.321) | 5.4799 | 5.4799 | 6.9152 | 6.9160 |
| (0.456, 0.352, 0.193) | 5.4797 | 5.4797 | 6.9107 | 6.9101 |

Over all the bands, weighted by how near each level is to its edge, the root mean square miss is 0.5 meV. The series doesn't overshoot the calculated edges.

#### Valleys and band edges

A valley is a minimum of a band's distance from the gap. Minima with a barrier of under 15 meV between them count as one valley, which is placed at a point of symmetry if it holds one, and its depth is that of its lowest point. These lie within 0.3 eV of their edge. Copies are those that symmetry makes, less any that are joined in that way, and more copies or bands hold more carriers at the same energy. Each band here holds one electron to a cell, since the two spins are counted apart.

| Carriers | k | Depth (eV) | Copies | Bands |
| --- | --- | --- | --- | --- |
| holes | (0.5, 0, 0.5) | 0.000 | 1 | 1 |
| holes | (0, 0, 0.5) | 0.031 | 1 | 1 |
| holes | (0, 0.5, 0) | 0.054 | 1 | 1 |
| holes | (0.5, 0.5, 0) | 0.066 | 1 | 1 |
| holes | (0, 0, 0) | 0.075 | 1 | 3 |
| holes | (0, 0.5, 0) | 0.094 | 1 | 1 |
| holes | (0, 0, 0.5) | 0.101 | 1 | 2 |
| holes | (0, 0.5, 0.5) | 0.108 | 1 | 1 |
| holes | (0, 0.5, 0) | 0.122 | 1 | 1 |
| holes | (0.5, 0.5, 0.5) | 0.127 | 1 | 2 |
| electrons | (0, 0.5, 0) | 0.000 | 1 | 1 |
| electrons | (0, 0.5, 0) | 0.020 | 1 | 1 |
| electrons | (0, 0.5, 0) | 0.184 | 1 | 1 |
| electrons | (0.5, 0, 0) | 0.201 | 1 | 1 |
| electrons | (0, 0, 0.5) | 0.241 | 1 | 2 |

The highest valence band is 0.01 eV wide among the calculated points, and the lowest conduction band 0.12 eV.

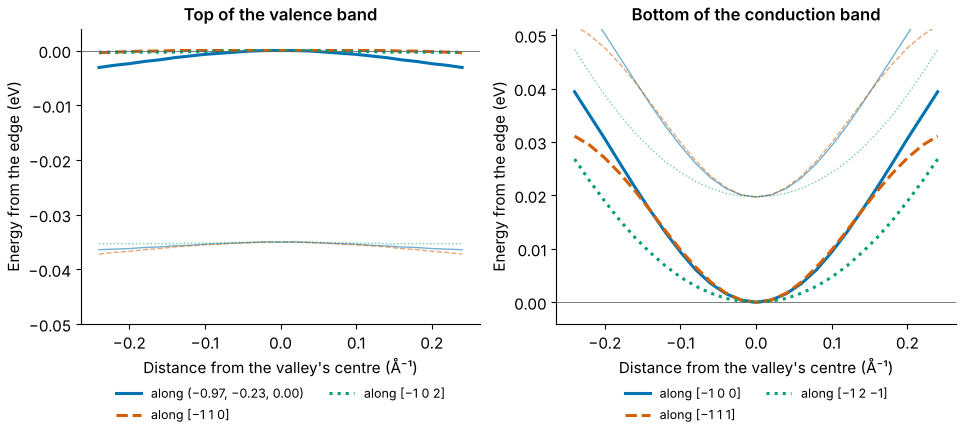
The interpolated bands of ordering F2-1 of SrEuCdSe3O9 (F2) near each edge, in r²SCAN+U, along the three principal axes of that side's conductivity. Thick lines are the band at the edge, and thin ones any of the next three that come into view. The two panels have their own scales.

The band at the holes' edge, in eV from that edge, through k = (0.5, 0, 0.5):

| Distance (Å⁻¹) | Along (−0.97, −0.23, 0.00) | Along [−1 1 0] | Along [−1 0 2] |
| --- | --- | --- | --- |
| −0.24 | −0.0031 | −0.0004 | −0.0003 |
| −0.22 | −0.0027 | −0.0003 | −0.0003 |
| −0.20 | −0.0024 | −0.0002 | −0.0003 |
| −0.18 | −0.0020 | −0.0001 | −0.0003 |
| −0.16 | −0.0017 | −0.0001 | −0.0003 |
| −0.14 | −0.0013 | 0.0000 | −0.0003 |
| −0.12 | −0.0010 | 0.0000 | −0.0002 |
| −0.10 | −0.0007 | 0.0000 | −0.0002 |
| −0.08 | −0.0005 | 0.0000 | −0.0001 |
| −0.06 | −0.0003 | 0.0000 | −0.0001 |
| −0.04 | −0.0001 | 0.0000 | 0.0000 |
| −0.02 | 0.0000 | 0.0000 | 0.0000 |
| 0.00 | 0.0000 | 0.0000 | 0.0000 |
| 0.02 | 0.0000 | 0.0000 | 0.0000 |
| 0.04 | −0.0001 | 0.0000 | 0.0000 |
| 0.06 | −0.0003 | 0.0000 | −0.0001 |
| 0.08 | −0.0005 | 0.0000 | −0.0001 |
| 0.10 | −0.0007 | 0.0000 | −0.0002 |
| 0.12 | −0.0010 | 0.0000 | −0.0002 |
| 0.14 | −0.0013 | 0.0000 | −0.0003 |
| 0.16 | −0.0017 | −0.0001 | −0.0003 |
| 0.18 | −0.0020 | −0.0001 | −0.0003 |
| 0.20 | −0.0024 | −0.0002 | −0.0003 |
| 0.22 | −0.0027 | −0.0003 | −0.0003 |
| 0.24 | −0.0031 | −0.0004 | −0.0003 |

Its rise is its mean move away from the gap at ±0.04 Å⁻¹, and a parabola has m/mₑ = 3.81 eV Å² × k² over that rise. These masses are the fitted series' at this one point, and the next section's average over all the warm carriers.

| Along | Rise (meV) | Mass (mₑ) |
| --- | --- | --- |
| (−0.97, −0.23, 0.00) | 0.10 | flat |
| [−1 1 0] | 0.00 | flat |
| [−1 0 2] | 0.00 | flat |

The band at the electrons' edge, in eV from that edge, through k = (0, 0.5, 0):

| Distance (Å⁻¹) | Along [−1 0 0] | Along [−1 1 1] | Along [−1 2 −1] |
| --- | --- | --- | --- |
| −0.24 | 0.0394 | 0.0311 | 0.0268 |
| −0.22 | 0.0350 | 0.0294 | 0.0227 |
| −0.20 | 0.0306 | 0.0270 | 0.0189 |
| −0.18 | 0.0260 | 0.0241 | 0.0153 |
| −0.16 | 0.0215 | 0.0208 | 0.0121 |
| −0.14 | 0.0172 | 0.0172 | 0.0093 |
| −0.12 | 0.0131 | 0.0134 | 0.0068 |
| −0.10 | 0.0094 | 0.0098 | 0.0047 |
| −0.08 | 0.0061 | 0.0066 | 0.0030 |
| −0.06 | 0.0035 | 0.0038 | 0.0017 |
| −0.04 | 0.0016 | 0.0017 | 0.0007 |
| −0.02 | 0.0004 | 0.0004 | 0.0002 |
| 0.00 | 0.0000 | 0.0000 | 0.0000 |
| 0.02 | 0.0004 | 0.0004 | 0.0002 |
| 0.04 | 0.0016 | 0.0017 | 0.0007 |
| 0.06 | 0.0035 | 0.0038 | 0.0017 |
| 0.08 | 0.0061 | 0.0066 | 0.0030 |
| 0.10 | 0.0094 | 0.0098 | 0.0047 |
| 0.12 | 0.0131 | 0.0134 | 0.0068 |
| 0.14 | 0.0172 | 0.0172 | 0.0093 |
| 0.16 | 0.0215 | 0.0208 | 0.0121 |
| 0.18 | 0.0260 | 0.0241 | 0.0153 |
| 0.20 | 0.0306 | 0.0270 | 0.0189 |
| 0.22 | 0.0350 | 0.0294 | 0.0227 |
| 0.24 | 0.0394 | 0.0311 | 0.0268 |

Its rises and masses are found in the same way.

| Along | Rise (meV) | Mass (mₑ) |
| --- | --- | --- |
| [−1 0 0] | 1.60 | 3.8 |
| [−1 1 1] | 1.70 | 3.6 |
| [−1 2 −1] | 0.70 | 8.7 |

#### Effective masses

The mass that counts for conduction averages over every valley and band that the carriers occupy. With one time τ between collisions, σ = ne²τ/m, so the calculated σ/τ and n give the tensor 1/m without any knowledge of τ.

For holes at 300 K, BoltzTraP2 returned these densities and conductivities, with σ/τ in 10¹⁶ S/(m s):

| Fermi level into the band (eV) | Holes per cm³ | xx | xy | xz | yy | yz | zz |
| --- | --- | --- | --- | --- | --- | --- | --- |
| −0.310 | 1.07×10¹⁶ | 0.0000 | 0.0000 | 0.0000 | 0.0000 | 0.0000 | 0.0000 |
| −0.290 | 2.32×10¹⁶ | 0.0001 | 0.0000 | 0.0000 | 0.0000 | 0.0000 | 0.0000 |
| −0.270 | 5.03×10¹⁶ | 0.0001 | 0.0000 | 0.0000 | 0.0001 | 0.0000 | 0.0000 |
| −0.250 | 1.09×10¹⁷ | 0.0003 | 0.0000 | 0.0000 | 0.0001 | 0.0000 | 0.0000 |
| −0.230 | 2.36×10¹⁷ | 0.0006 | 0.0001 | 0.0000 | 0.0003 | 0.0000 | 0.0000 |
| −0.210 | 5.12×10¹⁷ | 0.0012 | 0.0001 | 0.0000 | 0.0006 | 0.0000 | 0.0000 |
| −0.190 | 1.11×10¹⁸ | 0.0026 | 0.0003 | 0.0000 | 0.0014 | 0.0000 | 0.0000 |
| −0.170 | 2.40×10¹⁸ | 0.0057 | 0.0007 | 0.0000 | 0.0029 | 0.0000 | 0.0001 |
| −0.150 | 5.21×10¹⁸ | 0.0122 | 0.0015 | 0.0000 | 0.0064 | 0.0000 | 0.0001 |
| −0.130 | 1.13×10¹⁹ | 0.0264 | 0.0032 | 0.0000 | 0.0138 | 0.0000 | 0.0003 |
| −0.110 | 2.43×10¹⁹ | 0.0567 | 0.0068 | 0.0001 | 0.0298 | 0.0001 | 0.0006 |
| −0.090 | 5.22×10¹⁹ | 0.1208 | 0.0147 | 0.0002 | 0.0639 | 0.0002 | 0.0013 |

Between those rows, the 1.0×10¹⁷ holes per cm³ of a net doping of 10¹⁷ have this σ/τ, in the same unit:

```
    0.000235     0.000028     0.000000
    0.000028     0.000122     0.000000
    0.000000     0.000000     0.000003
```

Dividing by ne²/mₑ = 0.2818, also in that unit, gives 1/m in 1/mₑ:

```
    0.00083     0.00010     0.00000
    0.00010     0.00043     0.00000
    0.00000     0.00000     0.00001
```

Its principal masses are over 30 along (0.97, 0.23, 0.00), over 30 along [−1 1 0] and over 30 along [−1 0 2]. The conductivity mass of grains side by side is their harmonic mean, 2350 mₑ, which says only that the band is flat and its carriers are localised. The Fermi level lies 0.252 eV from the edge, inside the gap, where one parabolic band of free electrons would hold 1.45×10¹⁵ per cm³. The density-of-states mass is therefore (1.00×10¹⁷/1.45×10¹⁵)^(2/3) = 16.8 mₑ.

With four different tenths of the k-points left out of the fit, though never the two at the edges, the conductivity mass is 2352, 2354, 2355 and 2351. Its largest change, 7.8 mₑ, is taken as the error from the sampling.

For electrons at 300 K, BoltzTraP2 returned these densities and conductivities, with σ/τ in 10¹⁶ S/(m s):

| Fermi level into the band (eV) | Electrons per cm³ | xx | xy | xz | yy | yz | zz |
| --- | --- | --- | --- | --- | --- | --- | --- |
| −0.255 | 1.31×10¹⁶ | 0.0053 | 0.0003 | −0.0001 | 0.0021 | 0.0007 | 0.0027 |
| −0.235 | 2.85×10¹⁶ | 0.0115 | 0.0006 | −0.0003 | 0.0046 | 0.0015 | 0.0058 |
| −0.215 | 6.17×10¹⁶ | 0.0250 | 0.0012 | −0.0007 | 0.0101 | 0.0032 | 0.0126 |
| −0.195 | 1.34×10¹⁷ | 0.0541 | 0.0026 | −0.0015 | 0.0218 | 0.0070 | 0.0273 |
| −0.175 | 2.90×10¹⁷ | 0.1172 | 0.0057 | −0.0032 | 0.0472 | 0.0152 | 0.0591 |
| −0.155 | 6.28×10¹⁷ | 0.2539 | 0.0124 | −0.0069 | 0.1024 | 0.0329 | 0.1279 |
| −0.135 | 1.36×10¹⁸ | 0.5496 | 0.0268 | −0.0150 | 0.2216 | 0.0713 | 0.2770 |
| −0.115 | 2.94×10¹⁸ | 1.1881 | 0.0579 | −0.0324 | 0.4789 | 0.1542 | 0.5986 |
| −0.095 | 6.35×10¹⁸ | 2.5602 | 0.1247 | −0.0698 | 1.0314 | 0.3327 | 1.2896 |
| −0.075 | 1.37×10¹⁹ | 5.4798 | 0.2673 | −0.1496 | 2.2056 | 0.7135 | 2.7583 |
| −0.055 | 2.91×10¹⁹ | 11.5655 | 0.5657 | −0.3164 | 4.6466 | 1.5127 | 5.8143 |
| −0.035 | 6.09×10¹⁹ | 23.7312 | 1.1673 | −0.6513 | 9.5035 | 3.1366 | 11.9085 |

Between those rows, the 1.0×10¹⁷ electrons per cm³ of a net doping of 10¹⁷ have this σ/τ, in the same unit:

```
    0.040442     0.001968    -0.001102
    0.001968     0.016306     0.005246
   -0.001102     0.005246     0.020384
```

Dividing by ne²/mₑ = 0.2818, also in that unit, gives 1/m in 1/mₑ:

```
    0.14352     0.00699    -0.00391
    0.00699     0.05787     0.01862
   -0.00391     0.01862     0.07234
```

Its principal masses are 6.9 along [1 0 0], 12 along [−1 1 1] and 22 along [−1 2 −1]. The conductivity mass of grains side by side is their harmonic mean, 11.0 mₑ. The Fermi level lies 0.202 eV from the edge, inside the gap, where one parabolic band of free electrons would hold 1.00×10¹⁶ per cm³. The density-of-states mass is therefore (1.00×10¹⁷/1.00×10¹⁶)^(2/3) = 4.64 mₑ.

With four different tenths of the k-points left out of the fit, though never the two at the edges, the conductivity mass is 11.01, 10.96, 10.96 and 10.97. Its largest change, 0.052 mₑ, is taken as the error from the sampling. BoltzTraP2's four fits and sums, for both carriers, took 17 s on 4 CPUs (AMD EPYC).

Hotter carriers reach further from the edge, where a band is no longer a parabola and other valleys begin:

| Carriers | T (K) | Lightest | Middle | Heaviest | Conductivity mass | Density-of-states mass |
| --- | --- | --- | --- | --- | --- | --- |
| holes | 300 | over 30 | over 30 | over 30 | over 30 | 16.8 |
| holes | 600 | over 30 | over 30 | over 30 | over 30 | 15.3 |
| holes | 900 | over 30 | over 30 | over 30 | over 30 | 14.4 |
| electrons | 300 | 6.94 | 11.8 | 22.5 | 11.0 | 4.64 |
| electrons | 600 | 13.5 | 18.9 | over 30 | 19.9 | 4.51 |
| electrons | 900 | 20.3 | 23.8 | over 30 | 27.0 | 4.13 |

#### The undoped crystal

A band holds carriers as N = 2(m kT/2πħ²)^(3/2) levels at its edge would, with m the density-of-states mass above. Heat then excites nᵢ = √(N_c N_v) exp(−E_g/2kT) of each kind. The gap is 1.335 eV, as these bands have it, and is kept at its value for atoms at rest.

| T (K) | N_c (per cm³) | N_v (per cm³) | E_g/2kT | nᵢ (per cm³) | Fermi level above the valence top (eV) |
| --- | --- | --- | --- | --- | --- |
| 300 | 2.51×10²⁰ | 1.73×10²¹ | 25.82 | 4.04×10⁹ | 0.692 |
| 600 | 6.80×10²⁰ | 4.27×10²¹ | 12.91 | 4.22×10¹⁵ | 0.715 |
| 900 | 1.09×10²¹ | 7.15×10²¹ | 8.61 | 5.12×10¹⁷ | 0.740 |

#### Limits

A mass's error bar is its largest change when a tenth of the k-points is left out of the fit. That covers the sampling alone, and not the functional or the model. Spin–orbit coupling is left out of F2-80 and F2-1, though heavy elements make up much of a band edge in the run that relaxed the cell, so that side's mass is uncertain. U − J is 5.8 eV on Eu f, as fixed by matching HSE06's gap in this compound. For F2-80: The moments were started parallel, as in the lowest of the calculated orders, though those were compared in another arrangement of the atoms, and the cell ended with 28.0 μB. That state is kept at every temperature. That parts the two spins' edges by over 1.2 eV for holes and 15 meV for electrons. For F2-1: The moments were started parallel, as in the lowest of the calculated orders, and the cell ended with 28.0 μB. That state is kept at every temperature. That parts the two spins' edges by over 1.2 eV for holes and 20 meV for electrons. Once heat disorders the moments both spins would count alike, which can double a band's effective density of states and add up to (k/e) ln 2 to the size of its Seebeck coefficient. Spin–orbit coupling is left out, though it's strong in the open f shell of Eu. So the moments are of spin alone, and wherever f states carry the current these values may be off by far more than their error bars. Any open shell's filling is the one in which the run settled, and wasn't compared with others. No Boltzmann mobility is given. Moments that heat has disordered would scatter the carriers and change their bands, which this calculation leaves out. Whether the crystal can be doped is a question for its defects.

## Thermoelectric transport

The bands are VASP's, in r²SCAN, with a Hubbard U where the polymorph has one.

### Thermoelectric transport in SrEuCdSe3O9 (F2)

State F2-80 stands for 99% of the polymorph at 300 K. Values are also given for F2-1, which has no share of its own. The bands, and any rates of scattering, are those of the calculation of the carriers.

### Ordering F2-80

#### From the bands alone

The Seebeck coefficient S is the mean entropy that a carrier takes with it, over its charge. It depends on how the time between collisions changes with energy, and not on its size, so with few carriers, all of one kind, the bands nearly settle it. Rigid bands are filled to each doping. Two simple models show how much it hangs on the scattering: one time for all carriers, and a rate in proportion to the density of states, as sound waves give. σ/τ is the conductivity for each second of that one time. A mean S is tr(σS)/tr σ, in which each direction counts by its conductivity, so off-diagonal terms can put it outside the three entries shown. The second model's rate can turn the sign of S, which is that model's doing and no prediction. Where heat excites about as many carriers as the doping gives, electrons and holes cancel in S, which then hangs on the gap and on the ratio of their times.

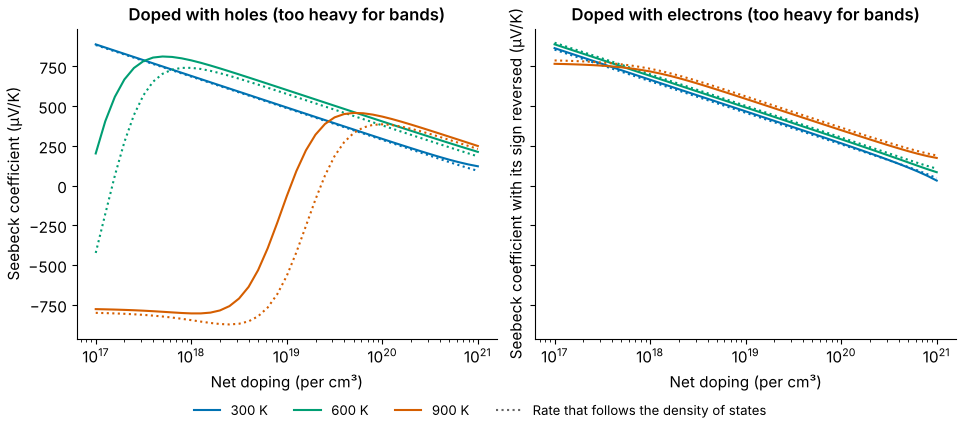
The Seebeck coefficient of ordering F2-80 of SrEuCdSe3O9 (F2) from its bands alone, for grains side by side. Solid lines give every carrier the same time between collisions, and dotted ones a rate of scattering in proportion to the density of states. Where the carriers are too heavy for bands, the values are only formal.

With holes, which are too heavy for band transport, so that these are formal values, BoltzTraP2's sums give the following, with S in μV/K:

| T (K) | Net doping per cm³ | Fermi level into the band (eV) | S xx | S yy | S zz | Mean S | Mean S in the second model | σ/τ (S/(m s)) |
| --- | --- | --- | --- | --- | --- | --- | --- | --- |
| 300 | 10¹⁷ | −0.247 | +870 | +951 | +908 | +888 | +884 | 1.49×10¹² |
| 300 | 3×10¹⁷ | −0.218 | +775 | +857 | +814 | +793 | +789 | 4.48×10¹² |
| 300 | 10¹⁸ | −0.187 | +671 | +753 | +710 | +690 | +685 | 1.49×10¹³ |
| 300 | 3×10¹⁸ | −0.159 | +576 | +658 | +615 | +595 | +591 | 4.48×10¹³ |
| 300 | 10¹⁹ | −0.128 | +473 | +555 | +512 | +491 | +487 | 1.49×10¹⁴ |
| 300 | 3×10¹⁹ | −0.099 | +378 | +461 | +417 | +397 | +392 | 4.41×10¹⁴ |
| 300 | 10²⁰ | −0.067 | +274 | +358 | +315 | +294 | +288 | 1.41×10¹⁵ |
| 300 | 3×10²⁰ | −0.036 | +180 | +269 | +226 | +203 | +192 | 3.80×10¹⁵ |
| 300 | 10²¹ | +0.003 | +93 | +182 | +151 | +122 | +93 | 9.08×10¹⁵ |
| 600 | 10¹⁷ | −0.542 | +531 | +38 | −430 | +202 | −423 | 8.72×10¹¹ |
| 600 | 3×10¹⁷ | −0.485 | +826 | +747 | +556 | +775 | +544 | 1.83×10¹² |
| 600 | 10¹⁸ | −0.423 | +782 | +809 | +770 | +788 | +740 | 5.78×10¹² |
| 600 | 3×10¹⁸ | −0.366 | +693 | +730 | +708 | +704 | +677 | 1.73×10¹³ |
| 600 | 10¹⁹ | −0.304 | +590 | +628 | +608 | +601 | +577 | 5.74×10¹³ |
| 600 | 3×10¹⁹ | −0.247 | +495 | +534 | +513 | +507 | +482 | 1.72×10¹⁴ |
| 600 | 10²⁰ | −0.184 | +392 | +430 | +410 | +404 | +379 | 5.65×10¹⁴ |
| 600 | 3×10²⁰ | −0.126 | +300 | +336 | +316 | +311 | +285 | 1.64×10¹⁵ |
| 600 | 10²¹ | −0.060 | +203 | +233 | +216 | +212 | +184 | 4.91×10¹⁵ |
| 900 | 10¹⁷ | −0.705 | −742 | −764 | −811 | −776 | −799 | 3.60×10¹⁴ |
| 900 | 3×10¹⁷ | −0.694 | −746 | −774 | −822 | −785 | −811 | 3.10×10¹⁴ |
| 900 | 10¹⁸ | −0.657 | −736 | −794 | −856 | −803 | −845 | 1.96×10¹⁴ |
| 900 | 3×10¹⁸ | −0.590 | −516 | −729 | −875 | −723 | −870 | 9.14×10¹³ |
| 900 | 10¹⁹ | −0.500 | +227 | −128 | −555 | −65 | −567 | 5.90×10¹³ |
| 900 | 3×10¹⁹ | −0.415 | +485 | +401 | +173 | +421 | +160 | 1.09×10¹⁴ |
| 900 | 10²⁰ | −0.321 | +438 | +441 | +398 | +434 | +386 | 3.36×10¹⁴ |
| 900 | 3×10²⁰ | −0.235 | +349 | +360 | +341 | +351 | +329 | 9.84×10¹⁴ |
| 900 | 10²¹ | −0.138 | +248 | +257 | +241 | +249 | +231 | 3.09×10¹⁵ |

With four different tenths of the k-points left out of the fit, the mean S at 300 K and 10¹⁹ holes per cm³ is +491.4, +491.0, +491.1 and +491.0.

With electrons, which are too heavy for band transport, so that these are formal values, BoltzTraP2's sums give the following, with S in μV/K:

| T (K) | Net doping per cm³ | Fermi level into the band (eV) | S xx | S yy | S zz | Mean S | Mean S in the second model | σ/τ (S/(m s)) |
| --- | --- | --- | --- | --- | --- | --- | --- | --- |
| 300 | 10¹⁷ | −0.225 | −874 | −856 | −870 | −864 | −855 | 1.29×10¹⁴ |
| 300 | 3×10¹⁷ | −0.197 | −780 | −761 | −775 | −770 | −760 | 3.87×10¹⁴ |
| 300 | 10¹⁸ | −0.166 | −676 | −657 | −671 | −666 | −657 | 1.29×10¹⁵ |
| 300 | 3×10¹⁸ | −0.137 | −581 | −563 | −576 | −571 | −562 | 3.87×10¹⁵ |
| 300 | 10¹⁹ | −0.106 | −477 | −459 | −473 | −467 | −458 | 1.29×10¹⁶ |
| 300 | 3×10¹⁹ | −0.077 | −382 | −363 | −377 | −372 | −363 | 3.83×10¹⁶ |
| 300 | 10²⁰ | −0.045 | −276 | −258 | −272 | −266 | −260 | 1.24×10¹⁷ |
| 300 | 3×10²⁰ | −0.013 | −174 | −156 | −172 | −166 | −164 | 3.42×10¹⁷ |
| 300 | 10²¹ | +0.033 | −37 | −21 | −42 | −32 | −47 | 7.80×10¹⁷ |
| 600 | 10¹⁷ | −0.482 | −884 | −877 | −906 | −888 | −898 | 7.43×10¹³ |
| 600 | 3×10¹⁷ | −0.426 | −790 | −783 | −811 | −794 | −804 | 2.22×10¹⁴ |
| 600 | 10¹⁸ | −0.363 | −686 | −679 | −708 | −690 | −700 | 7.40×10¹⁴ |
| 600 | 3×10¹⁸ | −0.306 | −592 | −585 | −613 | −596 | −606 | 2.22×10¹⁵ |
| 600 | 10¹⁹ | −0.244 | −488 | −481 | −509 | −492 | −502 | 7.38×10¹⁵ |
| 600 | 3×10¹⁹ | −0.187 | −393 | −386 | −414 | −397 | −407 | 2.20×10¹⁶ |
| 600 | 10²⁰ | −0.123 | −287 | −280 | −310 | −292 | −303 | 7.14×10¹⁶ |
| 600 | 3×10²⁰ | −0.060 | −187 | −181 | −214 | −194 | −207 | 1.98×10¹⁷ |
| 600 | 10²¹ | +0.025 | −66 | −67 | −117 | −85 | −107 | 4.81×10¹⁷ |
| 900 | 10¹⁷ | −0.593 | −736 | −754 | −799 | −766 | −787 | 4.18×10¹⁴ |
| 900 | 3×10¹⁷ | −0.582 | −728 | −743 | −786 | −755 | −775 | 4.85×10¹⁴ |
| 900 | 10¹⁸ | −0.545 | −695 | −705 | −747 | −718 | −735 | 7.79×10¹⁴ |
| 900 | 3×10¹⁸ | −0.478 | −625 | −633 | −673 | −645 | −661 | 1.84×10¹⁵ |
| 900 | 10¹⁹ | −0.387 | −526 | −533 | −573 | −546 | −561 | 5.88×10¹⁵ |
| 900 | 3×10¹⁹ | −0.302 | −432 | −439 | −479 | −452 | −467 | 1.75×10¹⁶ |
| 900 | 10²⁰ | −0.206 | −328 | −336 | −376 | −349 | −365 | 5.73×10¹⁶ |
| 900 | 3×10²⁰ | −0.114 | −233 | −244 | −286 | −257 | −274 | 1.64×10¹⁷ |
| 900 | 10²¹ | +0.006 | −140 | −163 | −202 | −174 | −190 | 4.73×10¹⁷ |

With four different tenths of the k-points left out of the fit, the mean S at 300 K and 10¹⁹ electrons per cm³ is −467.1, −467.4, −467.4 and −466.5.

### Ordering F2-1

#### From the bands alone

The Seebeck coefficient S is the mean entropy that a carrier takes with it, over its charge. It depends on how the time between collisions changes with energy, and not on its size, so with few carriers, all of one kind, the bands nearly settle it. Rigid bands are filled to each doping. Two simple models show how much it hangs on the scattering: one time for all carriers, and a rate in proportion to the density of states, as sound waves give. σ/τ is the conductivity for each second of that one time. A mean S is tr(σS)/tr σ, in which each direction counts by its conductivity, so off-diagonal terms can put it outside the three entries shown. The second model's rate can turn the sign of S, which is that model's doing and no prediction. Where heat excites about as many carriers as the doping gives, electrons and holes cancel in S, which then hangs on the gap and on the ratio of their times.

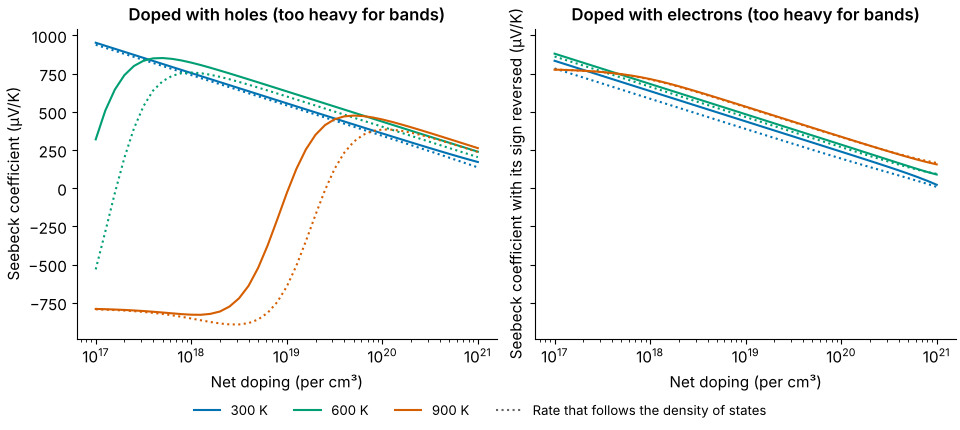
The Seebeck coefficient of ordering F2-1 of SrEuCdSe3O9 (F2) from its bands alone, for grains side by side. Solid lines give every carrier the same time between collisions, and dotted ones a rate of scattering in proportion to the density of states. Where the carriers are too heavy for bands, the values are only formal.

With holes, which are too heavy for band transport, so that these are formal values, BoltzTraP2's sums give the following, with S in μV/K:

| T (K) | Net doping per cm³ | Fermi level into the band (eV) | S xx | S yy | S zz | Mean S | Mean S in the second model | σ/τ (S/(m s)) |
| --- | --- | --- | --- | --- | --- | --- | --- | --- |
| 300 | 10¹⁷ | −0.252 | +942 | +976 | +892 | +952 | +939 | 1.20×10¹² |
| 300 | 3×10¹⁷ | −0.224 | +847 | +881 | +797 | +858 | +844 | 3.60×10¹² |
| 300 | 10¹⁸ | −0.193 | +743 | +777 | +694 | +754 | +741 | 1.20×10¹³ |
| 300 | 3×10¹⁸ | −0.164 | +649 | +683 | +599 | +659 | +646 | 3.60×10¹³ |
| 300 | 10¹⁹ | −0.133 | +545 | +579 | +495 | +556 | +542 | 1.20×10¹⁴ |
| 300 | 3×10¹⁹ | −0.105 | +451 | +484 | +401 | +461 | +447 | 3.58×10¹⁴ |
| 300 | 10²⁰ | −0.073 | +349 | +379 | +297 | +358 | +343 | 1.18×10¹⁵ |
| 300 | 3×10²⁰ | −0.043 | +259 | +282 | +204 | +266 | +246 | 3.39×10¹⁵ |
| 300 | 10²¹ | −0.005 | +176 | +171 | +111 | +171 | +136 | 1.00×10¹⁶ |
| 600 | 10¹⁷ | −0.551 | +455 | +566 | −1338 | +320 | −531 | 8.72×10¹¹ |
| 600 | 3×10¹⁷ | −0.494 | +857 | +868 | −881 | +828 | +507 | 1.94×10¹² |
| 600 | 10¹⁸ | −0.432 | +829 | +822 | +313 | +822 | +757 | 6.21×10¹² |
| 600 | 3×10¹⁸ | −0.375 | +741 | +733 | +633 | +737 | +700 | 1.86×10¹³ |
| 600 | 10¹⁹ | −0.313 | +638 | +630 | +588 | +634 | +601 | 6.18×10¹³ |
| 600 | 3×10¹⁹ | −0.256 | +543 | +536 | +499 | +539 | +506 | 1.85×10¹⁴ |
| 600 | 10²⁰ | −0.194 | +440 | +432 | +396 | +436 | +402 | 6.13×10¹⁴ |
| 600 | 3×10²⁰ | −0.136 | +346 | +337 | +302 | +342 | +308 | 1.81×10¹⁵ |
| 600 | 10²¹ | −0.070 | +244 | +233 | +202 | +239 | +203 | 5.68×10¹⁵ |
| 900 | 10¹⁷ | −0.733 | −759 | −832 | −805 | −791 | −793 | 4.88×10¹⁴ |
| 900 | 3×10¹⁷ | −0.718 | −770 | −843 | −821 | −803 | −809 | 4.04×10¹⁴ |
| 900 | 10¹⁸ | −0.673 | −784 | −856 | −870 | −828 | −853 | 2.30×10¹⁴ |
| 900 | 3×10¹⁸ | −0.601 | −630 | −691 | −947 | −736 | −893 | 1.01×10¹⁴ |
| 900 | 10¹⁹ | −0.510 | +132 | +105 | −1018 | −32 | −644 | 6.75×10¹³ |
| 900 | 3×10¹⁹ | −0.424 | +486 | +473 | −887 | +444 | +97 | 1.29×10¹⁴ |
| 900 | 10²⁰ | −0.331 | +457 | +448 | −125 | +450 | +384 | 4.01×10¹⁴ |
| 900 | 3×10²⁰ | −0.245 | +370 | +360 | +252 | +366 | +336 | 1.18×10¹⁵ |
| 900 | 10²¹ | −0.148 | +266 | +256 | +229 | +262 | +237 | 3.77×10¹⁵ |

With four different tenths of the k-points left out of the fit, the mean S at 300 K and 10¹⁹ holes per cm³ is +555.2, +555.4, +555.6 and +555.6.

With electrons, which are too heavy for band transport, so that these are formal values, BoltzTraP2's sums give the following, with S in μV/K:

| T (K) | Net doping per cm³ | Fermi level into the band (eV) | S xx | S yy | S zz | Mean S | Mean S in the second model | σ/τ (S/(m s)) |
| --- | --- | --- | --- | --- | --- | --- | --- | --- |
| 300 | 10¹⁷ | −0.202 | −831 | −830 | −837 | −834 | −784 | 2.57×10¹⁴ |
| 300 | 3×10¹⁷ | −0.174 | −736 | −736 | −742 | −740 | −690 | 7.71×10¹⁴ |
| 300 | 10¹⁸ | −0.143 | −633 | −632 | −638 | −636 | −586 | 2.57×10¹⁵ |
| 300 | 3×10¹⁸ | −0.114 | −538 | −537 | −544 | −541 | −491 | 7.70×10¹⁵ |
| 300 | 10¹⁹ | −0.083 | −434 | −434 | −440 | −437 | −388 | 2.55×10¹⁶ |
| 300 | 3×10¹⁹ | −0.054 | −339 | −339 | −346 | −343 | −294 | 7.56×10¹⁶ |
| 300 | 10²⁰ | −0.021 | −234 | −236 | −244 | −239 | −194 | 2.41×10¹⁷ |
| 300 | 3×10²⁰ | +0.013 | −134 | −141 | −151 | −143 | −106 | 6.35×10¹⁷ |
| 300 | 10²¹ | +0.065 | −4 | −27 | −36 | −22 | −9 | 1.31×10¹⁸ |
| 600 | 10¹⁷ | −0.456 | −866 | −902 | −889 | −881 | −862 | 1.42×10¹⁴ |
| 600 | 3×10¹⁷ | −0.399 | −771 | −808 | −794 | −786 | −768 | 4.24×10¹⁴ |
| 600 | 10¹⁸ | −0.337 | −668 | −704 | −691 | −683 | −664 | 1.41×10¹⁵ |
| 600 | 3×10¹⁸ | −0.280 | −573 | −609 | −596 | −588 | −570 | 4.24×10¹⁵ |
| 600 | 10¹⁹ | −0.218 | −469 | −506 | −492 | −484 | −466 | 1.41×10¹⁶ |
| 600 | 3×10¹⁹ | −0.161 | −374 | −411 | −397 | −389 | −372 | 4.19×10¹⁶ |
| 600 | 10²⁰ | −0.096 | −269 | −309 | −293 | −285 | −269 | 1.35×10¹⁷ |
| 600 | 3×10²⁰ | −0.034 | −171 | −218 | −199 | −190 | −177 | 3.71×10¹⁷ |
| 600 | 10²¹ | +0.052 | −59 | −139 | −99 | −89 | −94 | 8.89×10¹⁷ |
| 900 | 10¹⁷ | −0.587 | −746 | −820 | −788 | −776 | −777 | 5.92×10¹⁴ |
| 900 | 3×10¹⁷ | −0.572 | −732 | −806 | −771 | −762 | −761 | 7.16×10¹⁴ |
| 900 | 10¹⁸ | −0.528 | −686 | −760 | −722 | −715 | −712 | 1.27×10¹⁵ |
| 900 | 3×10¹⁸ | −0.455 | −607 | −681 | −642 | −635 | −632 | 3.22×10¹⁵ |
| 900 | 10¹⁹ | −0.364 | −506 | −580 | −540 | −534 | −530 | 1.04×10¹⁶ |
| 900 | 3×10¹⁹ | −0.278 | −411 | −486 | −446 | −440 | −436 | 3.11×10¹⁶ |
| 900 | 10²⁰ | −0.183 | −308 | −384 | −343 | −337 | −335 | 1.02×10¹⁷ |
| 900 | 3×10²⁰ | −0.091 | −213 | −295 | −251 | −245 | −245 | 2.88×10¹⁷ |
| 900 | 10²¹ | +0.026 | −115 | −211 | −159 | −156 | −166 | 8.05×10¹⁷ |

With four different tenths of the k-points left out of the fit, the mean S at 300 K and 10¹⁹ electrons per cm³ is −437.0, −437.3, −437.2 and −437.0.

#### Limits

The error bar on a Seebeck coefficient from the bands alone is its largest change when a tenth of the k-points is left out of the fit. That covers the sampling alone, and not the functional or the model. Spin–orbit coupling is left out of F2-80 and F2-1, though heavy elements make up much of a band edge in the run that relaxed the cell, so that side's mass is uncertain. U − J is 5.8 eV on Eu f, as fixed by matching HSE06's gap in this compound. For F2-80: The moments were started parallel, as in the lowest of the calculated orders, though those were compared in another arrangement of the atoms, and the cell ended with 28.0 μB. That state is kept at every temperature. That parts the two spins' edges by over 1.2 eV for holes and 15 meV for electrons. For F2-1: The moments were started parallel, as in the lowest of the calculated orders, and the cell ended with 28.0 μB. That state is kept at every temperature. That parts the two spins' edges by over 1.2 eV for holes and 20 meV for electrons. Once heat disorders the moments both spins would count alike, which can double a band's effective density of states and add up to (k/e) ln 2 to the size of its Seebeck coefficient. Spin–orbit coupling is left out, though it's strong in the open f shell of Eu. So the moments are of spin alone, and wherever f states carry the current these values may be off by far more than their error bars. Any open shell's filling is the one in which the run settled, and wasn't compared with others. No power factor is given. Moments that heat has disordered would scatter the carriers and change their bands, which this calculation leaves out. The holes are so heavy that they may hop, and the Seebeck coefficient of a band then doesn't apply. The electrons are so heavy that they may hop, and the Seebeck coefficient of a band then doesn't apply. The bands are taken as rigid, and as they are at 0 K. Whether the crystal can be doped so far, or survives these temperatures, isn't decided here.
